# Simulated properties of Cr2Se2O7, polymorph S5

The nominal charges in Cr2Se2O7 are Cr +3, Se +4 and O -2. A structure search gave the polymorphs and their orderings their names. “The learned potential” is the interatomic potential of that search. Our DFT code, like VASP, is a plane-wave DFT code. r²SCAN+EpsX is a hybrid whose share of exact exchange is set by the crystal's calculated ε∞. These logs supplement a report on the compound, whose other calculations supply the inputs that aren't derived here.

S5, an ordered state, as relaxed in r²SCAN+rVV10 with no U, in fractional coordinates:
P21/m; a 4.603, b 5.810, c 10.139, α 90.0, β 92.1, γ 90.0
Cr 2a 0.000 0.500 0.000
Cr 2e 0.873 0.750 0.747
Se 2e 0.511 0.750 0.206
Se 2e 0.750 0.250 0.452
O 4f 0.697 0.480 0.852
O 2e 0.233 0.250 0.915
O 2e 0.864 0.250 0.102
O 4f 0.115 0.963 0.650
O 2e 0.392 0.250 0.412
Cr has 6 O at 1.90–2.08 Å; Se has 3 O at 1.68–1.74 Å.
By those neighbours, the Cr polyhedra share edges with one another and form chains; no two Se share an anion. All the bonds between cations and anions together form sheets.

A calculation below may use another cell or other axes, or relax the structure again.

## Magnetism of Cr2Se2O7, polymorph S5

These runs look for the magnetic ground state. They fix a Hubbard U, try several fillings of the open shells, and go on to compare spin orders where there are any to compare.

Starting structure, polymorph S5, as r²SCAN+rVV10 relaxed it
atoms  volume (Å³ an atom)
22     12.316

Our DFT code, linear response in r²SCAN+U, polymorph S5, in a first state, with U in = Cr 4.0 eV, cell repeated 2×2×1
Crystal: 88 atoms, lattice volume = 1083.796 Å³
Cr (atom 14 and its equivalents): n₀ = 4.1937, χ₀ = -0.2064 eV⁻¹, χ = -0.1189 eV⁻¹, U = 3.564 eV
Cr (atom 16 and its equivalents): n₀ = 4.1813, χ₀ = -0.2109 eV⁻¹, χ = -0.1190 eV⁻¹, U = 3.658 eV

Our DFT code, linear response in r²SCAN+U, polymorph S5, in the lowest state of the search below, with U in = Cr 3.61 eV, cell repeated 2×2×1
Crystal: 88 atoms, lattice volume = 1083.796 Å³
Cr (atom 14 and its equivalents): n₀ = 4.2049, χ₀ = -0.2097 eV⁻¹, χ = -0.1199 eV⁻¹, U = 3.569 eV
Cr (atom 16 and its equivalents): n₀ = 4.1923, χ₀ = -0.2139 eV⁻¹, χ = -0.1200 eV⁻¹, U = 3.657 eV

U by element, polymorph S5. The U used comes from the state before the last search, as the mean over that element's sites, and the last column is how far it moves when recalculated in that search's lowest state
element  U used (eV)  from             change (eV)
Cr       3.61         linear response  0.0

Occupation-matrix control in r²SCAN+U, polymorph S5, Cr with 3 electrons: 12 of 12 starts converged (the shell has 10 high-spin fillings), and the lowest 10 are listed
start                  above lowest (eV an ion)  gap (eV)  moments (μB)
↑ xz yz xy, ↓ none     0.0000                    2.42      Cr |m| 2.41 to 2.44
↑ xz x2-y2 xy, ↓ none  0.0000                    2.42      Cr |m| 2.41 to 2.44
↑ yz x2-y2 xy, ↓ none  0.0000                    2.42      Cr |m| 2.41 to 2.44
↑ z2 xz xy, ↓ none     0.0000                    2.42      Cr |m| 2.41 to 2.44
↑ z2 yz xy, ↓ none     0.0000                    2.42      Cr |m| 2.41 to 2.44
↑ z2 xz yz, ↓ none     0.0000                    2.42      Cr |m| 2.41 to 2.44
↑ z2 x2-y2 xy, ↓ none  0.0000                    2.42      Cr |m| 2.41 to 2.44
↑ z2 yz x2-y2, ↓ none  0.0000                    2.42      Cr |m| 2.41 to 2.44
↑ z2 xz x2-y2, ↓ none  0.3837                    1.55      Cr |m| 2.37 to 2.44
↑ yz xy, ↓ xy          1.2157                    2.54      Cr |m| 0.80 to 0.83

Our DFT code, U-ramping in r²SCAN+U, polymorph S5 (some columns)
ramp step   1: up U = 0.0000 eV  F+E_penalty+E_count = -43399.85296743 eV  (n_scf = 20, accepted)
ramp step   2: up U = 0.2500 eV  F+E_penalty+E_count = -43399.29787541 eV  (n_scf = 11, accepted)
ramp step   3: up U = 0.5000 eV  F+E_penalty+E_count = -43398.74665346 eV  (n_scf = 11, accepted)
ramp step   4: up U = 1.0000 eV  F+E_penalty+E_count = -43397.65543121 eV  (n_scf = 12, accepted)
ramp step   5: up U = 1.5000 eV  F+E_penalty+E_count = -43396.57862517 eV  (n_scf = 12, accepted)
ramp step   6: up U = 2.2500 eV  F+E_penalty+E_count = -43394.98928418 eV  (n_scf = 13, accepted)
ramp step   7: up U = 3.0000 eV  F+E_penalty+E_count = -43393.42973176 eV  (n_scf = 14, accepted)
ramp step   8: up U = 3.6100 eV  F+E_penalty+E_count = -43392.18248756 eV  (n_scf = 13, accepted)

The routes to the ground state at that U, polymorph S5. Each is named for its start, which the run is free to leave. The fillings tried have the nominal charge's count of electrons, or one within an electron of it. Where none of them beat the state that the search began with, an element's lowest filling is that state's
route                          E (eV)        gap (eV)  moments (μB)
lowest of all                  -43392.18249  2.416     Cr +2.41,+2.41,+2.44,+2.44
each element's lowest filling  -43392.18249  2.419     Cr +2.41,+2.41,+2.44,+2.44
Our code's search              -43392.18249  2.417     Cr +2.41,+2.41,+2.44,+2.44
U-ramping                      -43392.18249  2.416     Cr +2.41,+2.41,+2.44,+2.44

Unlike fillings after relaxation of the cell and atoms in r²SCAN+U+D4, polymorph S5. The spin orders are calculated on filling 1
state      atoms  volume (Å³ an atom)  space group  E (eV)        gap (eV)  moments (μB)
filling 1  22     12.558               P2_1/m       -43394.45728  2.36      Cr +2.42,+2.42,+2.46,+2.46
filling 2  22     12.495               P2_1/m       -43389.57873  2.676     Cr +0.79,+0.82,+0.83,+0.83

The same in HSE06+D4, polymorph S5
state      E (eV)        gap (eV)  moments (μB)
filling 1  -43330.39738  3.138     Cr +2.40,+2.40,+2.43,+2.43
filling 2  -43326.14701  3.174     Cr +0.80,+0.81,+0.82,+0.82

The primitive cell to which the supercells and wavevectors below refer, and its spins, polymorph S5
a =   4.6127  -0.0002  -0.0044  (Å; length 4.613)
b =  -0.0002   5.8543  -0.0003  (Å; length 5.854)
c =  -0.3686  -0.0004  10.2316  (Å; length 10.238)
element  fractional position   moment (μB)
Cr       0.0003 0.5003 0.9997  +2.42
Cr       0.0003 0.0003 0.9997  +2.42
Cr       0.8704 0.7503 0.7468  +2.46
Cr       0.1302 0.2503 0.2526  +2.46

Collinear spin orders in r²SCAN+U, polymorph S5: the lowest 14 of 32, each against parallel spins in its own supercell (rows of the matrix on the primitive cell)
supercell    spins         above parallel (meV a primitive cell)  gap (eV)
100/010/003  uuuududuudud  0.112                                  2.39
100/010/002  ududdudu      0.164                                  2.42
200/010/001  uuuddddu      3.756                                  2.74
101/010/002  uduududd      4.356                                  2.75
300/010/001  uuuudduudddd  20.197                                 2.63
101/011/002  uuuudddd      21.253                                 2.89
101/011/002  uuuududd      22.718                                 2.66
100/011/002  uuuddddu      22.759                                 2.65
100/011/002  uuuddudu      23.172                                 2.55
300/010/001  uuuudduduudd  29.020                                 2.67
100/010/002  uuuuuudd      29.448                                 2.46
100/010/001  uuud          29.610                                 2.49
101/010/002  ududdudu      29.979                                 2.81
200/010/001  uuuudddd      30.584                                 2.83

The order that is called the lowest from here on, polymorph S5
uuuu in 100/010/001

Heisenberg fit, E = −Σ J s·s′ over pairs of unit spins within 7.0 Å, polymorph S5: 32 orders, rms energy 39.832 meV, rms miss of an order that is left out 0.359 meV
pair   distance (Å)  pairs a cell  J (meV)  error (meV)
Cr–Cr  2.93–2.93     2             3.850    0.027
Cr–Cr  3.01–3.02     4             7.214    0.024
Cr–Cr  4.61–4.61     4             -0.077   0.012
Cr–Cr  5.07–5.07     4             0.128    0.033
Cr–Cr  5.12–5.12     4             -0.112   0.024
Cr–Cr  5.46–5.46     4             0.189    0.014
Cr–Cr  5.85–5.85     4             -0.123   0.015
Cr–Cr  5.92–5.92     4             -0.042   0.025
Cr–Cr  6.00–6.00     2             0.095    0.025
Cr–Cr  6.03–6.03     2             -0.142   0.026
Cr–Cr  6.55–6.55     4             0.297    0.024
Cr–Cr  6.67–6.67     2             -0.052   0.025
Cr–Cr  6.95–6.95     2             0.010    0.027

Our DFT code, HSE06, polymorph S5, the lowest order, run in supercell 100/010/002
Crystal: 44 atoms, lattice volume = 552.569 Å³
Magnetization: 24.0000 μB (216.0000 up, 192.0000 down)
Absolute magnetization: 25.1744 μB (∫|ρ↑−ρ↓|, with the PAW one-centre terms)
E sigma→0 (E₀):  -86651.062870 eV

Our DFT code, HSE06, polymorph S5, a rival (ududdudu in 100/010/002), run in supercell 100/010/002
Crystal: 44 atoms, lattice volume = 552.569 Å³
Magnetization: 0.0000 μB (204.0000 up, 204.0000 down)
Absolute magnetization: 25.1642 μB (∫|ρ↑−ρ↓|, with the PAW one-centre terms)
E sigma→0 (E₀):  -86651.063237 eV

That rival above the lowest order, polymorph S5. It is the closest among the orders that fit one supercell with the lowest, kept their moments before the hybrid and differ from it in the fitted pairs' alignments. The hybrid's difference is rounded to a hundredth of a meV
functional  meV a primitive cell
r²SCAN+U    0.164
HSE06       -0.180
other orders that lie below that rival in r²SCAN+U and weren't run in HSE06: 1, the nearest within 0.112 meV of the lowest

Classical Monte Carlo on the fitted couplings, without anisotropy, polymorph S5. The order parameter m is the root of the spins' share in their strongest wavevector, and the other columns are the largest cell's. χ is from the net moment's mean square with nothing subtracted, so in a cell with a net moment it grows with the cell
T (K)  m, 288 spins  m, 1280 spins  m, 3360 spins  C (k_B a spin)  χ (μB/T a spin)  net moment / saturation  wavevector
4.42   0.924         0.897          0.906          0.92            831              0.906                    0 0 0
5.46   0.898         0.891          0.886          1.11            643              0.885                    0 0 0
7.25   0.865         0.856          0.843          0.97            438              0.843                    0 0 0
9.63   0.820         0.795          0.723          1.06            243              0.723                    0 0 0
11.9   0.799         0.699          0.747          1.02            210              0.746                    0 0 0
15.8   0.664         0.646          0.591          1.14            99.2             0.591                    0 0 0
20     0.584         0.443          0.397          1.02            21               0.303                    0 0 0.167
25.9   0.442         0.299          0.217          1.05            2.52             0.112                    0 0 0.167
34.4   0.316         0.189          0.130          1.24            0.459            0.054                    0 0 0.167

Peaks in that Monte Carlo, polymorph S5
spins  peak of m's variance (K)  maximum of smoothed C (K)  its height (k_B a spin)
288    21.65                     21                         1.33
1280   22.62                     24.1                       1.36
3360   14.7                      32                         1.18
peak of m's variance for 8 sets of couplings drawn from the fit's errors, each cooled through half as many temperatures, 288 spins (K): 12.8, 24.76, 28.13, 19.57, 22.1, 25.27, 12.36, 24.81
their standard deviation (K): 5.89
m at the lowest temperature (1.89 K), from the smallest cell to the largest: 0.967, 0.961, 0.962
the largest cell's strongest wavevector at the 32 temperatures below the peak: 0 0 0 at 32
its highest m there: 0.962

The lowest order after its own relaxation in r²SCAN+U+D4, polymorph S5
state         atoms  volume (Å³ an atom)  space group  E (eV)        gap (eV)  moments (μB)
lowest order  22     12.558               P2_1/m       -43394.45728  2.36      Cr +2.42,+2.42,+2.46,+2.46



Our DFT code, the lowest of the runs with spin–orbit coupling, polymorph S5. Fully relativistic potentials give this energy a zero of its own.
r²SCAN+U gives a shell that isn't half full too little orbital moment, in an f shell by several times, so its orbital and total moments here are unreliable
Magnetization: |M| = 11.9963 μB,  M = (+11.7844, +0.0132, +2.2452) μB
E sigma→0 (E₀):  -43374.690660 eV
--- Hubbard shell moments (per corrected site; Tr N in electrons; μ in μ_B) ---
  shell 0 (Cr): Tr N=4.1914  μ_S=(+2.8274, +0.0032, +0.5386)  μ_L=(-0.0265, -0.0016, -0.0044)  μ=(+2.8008, +0.0016, +0.5342)
  shell 1 (Cr): Tr N=4.1914  μ_S=(+2.8273, +0.0032, +0.5386)  μ_L=(-0.0265, +0.0015, -0.0044)  μ=(+2.8008, +0.0047, +0.5342)
  shell 2 (Cr): Tr N=4.1794  μ_S=(+2.8687, +0.0032, +0.5463)  μ_L=(-0.0299, -0.0000, -0.0081)  μ=(+2.8388, +0.0032, +0.5382)
  shell 3 (Cr): Tr N=4.1794  μ_S=(+2.8687, +0.0032, +0.5463)  μ_L=(-0.0299, -0.0000, -0.0081)  μ=(+2.8388, +0.0032, +0.5382)

Our DFT code, high-frequency dielectric tensor by linear response in HSE06, polymorph S5, and the hybrid's share of exact exchange
  4.083   -0.000   -0.080
 -0.000    4.000    0.000
 -0.080    0.000    3.750
3 / trace = 3 / 11.833 = 0.254
Our DFT code warned that the k-mesh looks too coarse for this response.

### Limits

An order is the lowest only among the collinear ones that were tried, and on the one state of the open shells that they started from. Any temperature is for classical spins with fitted couplings. For an open f shell that isn't half filled, those leave out the shell's large anisotropy, and the temperature is no prediction.

## Charges and bonding of Cr2Se2O7 in polymorph S5

It is one ordered structure, in space group P21/m.

Bader's analysis divides space at the surfaces across which the electron density has no gradient, so that each nucleus has a basin. The basins were found in the density of all electrons, rebuilt from the projector-augmented waves, with the weights of Yu and Trinkle in critic2. The smooth valence density was then added up in them, since a grid can't resolve the cusps at the nuclei.

The cell has 22 atoms, and these vectors in Å, which fix the axes x, y and z and all fractional coordinates: a₁ = (4.6033, 0.0000, -0.0044); a₂ = (0.0000, 5.8096, 0.0000); a₃ = (-0.3678, 0.0000, 10.1320). The density is that of r²SCAN+rVV10 in VASP at 600 eV, on a 5×4×3 mesh of k-points, and is tabulated on a grid of 72×90×150 points. A Hubbard U − J of 2.2 eV on the d shell of Cr is added, as calculated in VASP for this composition, chosen within the range tried to match HSE06's moment, and the structure is kept as it was relaxed, without a U and with the relaxation's own spins. The spins are in the lowest collinear order that was found for a cell of 22 atoms, with all parallel.

```
       N       E                     dE             d eps       ncg     rms          rms(c)
DAV:   1     0.396214087284E+04    0.39621E+04   -0.77604E+04 11744   0.209E+03
DAV:   2     0.584064843416E+03   -0.33781E+04   -0.32376E+04 14648   0.112E+03
DAV:   3    -0.163810105580E+03   -0.74787E+03   -0.69058E+03 19144   0.558E+02
DAV:   4    -0.301482195268E+03   -0.13767E+03   -0.12927E+03 20472   0.305E+02
DAV:   5    -0.320622519538E+03   -0.19140E+02   -0.18216E+02 20056   0.936E+01
DAV:   6    -0.323936420032E+03   -0.33139E+01   -0.31193E+01 20472   0.395E+01    0.495E+01
DAV:   7    -0.232982953977E+03    0.90953E+02   -0.86560E+01 19080   0.112E+02    0.250E+01
DAV:   8    -0.231756676185E+03    0.12263E+01   -0.30617E+01 19840   0.470E+01    0.193E+01
DAV:   9    -0.232278566499E+03   -0.52189E+00   -0.49484E+00 20696   0.173E+01    0.141E+01
DAV:  10    -0.232723361761E+03   -0.44480E+00   -0.37174E+00 19744   0.174E+01    0.493E+00
DAV:  11    -0.232899901964E+03   -0.17654E+00   -0.82217E-01 19528   0.757E+00    0.199E+00
DAV:  12    -0.232873908793E+03    0.25993E-01   -0.14258E-01 20456   0.350E+00    0.103E+00
DAV:  13    -0.232877015279E+03   -0.31065E-02   -0.50898E-02 19808   0.215E+00    0.417E-01
DAV:  14    -0.232876752031E+03    0.26325E-03   -0.10850E-02 19600   0.154E+00    0.223E-01
DAV:  15    -0.232877025558E+03   -0.27353E-03   -0.33574E-03 19896   0.512E-01    0.106E-01
DAV:  16    -0.232877167086E+03   -0.14153E-03   -0.50938E-04 20216   0.287E-01    0.424E-02
DAV:  17    -0.232877220499E+03   -0.53413E-04   -0.13785E-04 16184   0.121E-01    0.275E-02
DAV:  18    -0.232877220776E+03   -0.27731E-06   -0.36050E-05 11680   0.656E-02
   1 F= -.23287722E+03 E0= -.23287722E+03  d E =-.130301E-22  mag=    12.0000
```

This is critic2's table, with the atoms in order of atomic number. Volumes are in bohr³, each of 0.14818 Å³. The last column has the valence electrons in each basin, and the columns cp, ncp and mult, which label the sites, aren't used. Nor are Pop and Lap, the sums of the whole density and its Laplacian, which the cusps spoil.

```
* Integrated atomic properties
# Integrable properties 1 to 4
# Id   cp   ncp   Name  Z   mult     Volume            Pop             Lap          electrons
  1    1    1      O    8   --   8.54379989E+01  9.19206955E+00  6.91221422E-01  7.15017989E+00
  2    2    1      O    8   --   8.54379989E+01  9.19206955E+00  6.91221422E-01  7.15017989E+00
  3    3    1      O    8   --   8.54379989E+01  9.19206955E+00  6.91221422E-01  7.15017989E+00
  4    4    1      O    8   --   8.54379989E+01  9.19206955E+00  6.91221422E-01  7.15017989E+00
  5    5    2      O    8   --   8.25772790E+01  9.11859981E+00  1.98769818E-02  7.14440114E+00
  6    6    2      O    8   --   8.25772790E+01  9.11859981E+00  1.98769818E-02  7.14440114E+00
  7    7    3      O    8   --   8.42776788E+01  9.15639573E+00 -1.52172683E-02  7.18983253E+00
  8    8    3      O    8   --   8.42776788E+01  9.15639573E+00 -1.52172683E-02  7.18983253E+00
  9    9    4      O    8   --   9.18169829E+01  9.06186413E+00  3.81013967E-02  7.09020524E+00
  10   10   4      O    8   --   9.18169829E+01  9.06186413E+00  3.81013968E-02  7.09020524E+00
  11   11   4      O    8   --   9.18169829E+01  9.06186413E+00  3.81013968E-02  7.09020524E+00
  12   12   4      O    8   --   9.18169829E+01  9.06186413E+00  3.81013968E-02  7.09020524E+00
  13   13   5      O    8   --   9.75671304E+01  9.13901833E+00  2.63312713E-02  7.15509274E+00
  14   14   5      O    8   --   9.75671304E+01  9.13901833E+00  2.63312713E-02  7.15509274E+00
  15   15   6      Cr   24  --   5.13960664E+01  4.15857642E+01 -1.39207256E+00  1.20768757E+01
  16   16   6      Cr   24  --   5.13960664E+01  4.15857642E+01 -1.39207256E+00  1.20768757E+01
  17   17   7      Cr   24  --   5.35527292E+01  2.18333187E+01 -9.85765392E-02  1.20868667E+01
  18   18   7      Cr   24  --   5.35527292E+01  2.18333187E+01 -9.85765390E-02  1.20868667E+01
  19   19   8      Se   34  --   9.33471427E+01  3.07504367E+01  1.07300031E-01  3.88878988E+00
  20   20   8      Se   34  --   9.33471427E+01  3.07504367E+01  1.07300031E-01  3.88878988E+00
  21   21   9      Se   34  --   9.70004676E+01  3.07493710E+01 -1.06287555E-01  3.97736983E+00
  22   22   9      Se   34  --   9.70004676E+01  3.07493710E+01 -1.06287555E-01  3.97736983E+00
------------------------------------------------------------------------------------------------
  Sum                            1.82845692E+03  3.77681544E+02 -2.46610538E-10  1.63999998E+02
```

critic2 took 2.3 s, reading the grids included, with 16 threads (AMD EPYC).

The basins hold 164.000 of the cell's 164 valence electrons, and fill 270.95 of its 270.95 Å³. An atom's charge is the valence count that the calculation gives it, less the electrons N in its basin. Its radius is that of a sphere of the basin's volume.

The moments are sums of VASP's spin density in soft-edged spheres round the atoms, as large as can be without overlapping (radii Cr 0.86 Å). They miss the spin between the spheres, so they can lie below VASP's projected moments.

| Site | Atoms | Fractional position | Valence | N | Charge (e) | Volume (Å³) | Radius (Å) | Moment in a sphere (μB) |
| --- | --- | --- | --- | --- | --- | --- | --- | --- |
| Cr1 | 2 | 0.000 0.500 0.000 | 14 | 12.077 | +1.923 | 7.62 | 1.22 | +2.39, +2.39 |
| Cr2 | 2 | 0.873 0.750 0.747 | 14 | 12.087 | +1.913 | 7.94 | 1.24 | +2.41, +2.41 |
| Se1 | 2 | 0.511 0.750 0.206 | 6 | 3.889 | +2.111 | 13.83 | 1.49 | +0.01, +0.01 |
| Se2 | 2 | 0.750 0.250 0.452 | 6 | 3.977 | +2.023 | 14.37 | 1.51 | +0.01, +0.01 |
| O1 | 4 | 0.697 0.480 0.852 | 6 | 7.150 | -1.150 | 12.66 | 1.45 | 0.00, 0.00, 0.00, 0.00 |
| O2 | 2 | 0.233 0.250 0.915 | 6 | 7.144 | -1.144 | 12.24 | 1.43 | 0.00, 0.00 |
| O3 | 2 | 0.864 0.250 0.102 | 6 | 7.190 | -1.190 | 12.49 | 1.44 | +0.06, +0.06 |
| O4 | 4 | 0.115 0.963 0.650 | 6 | 7.090 | -1.090 | 13.61 | 1.48 | -0.01, -0.01, -0.01, -0.01 |
| O5 | 2 | 0.392 0.250 0.412 | 6 | 7.155 | -1.155 | 14.46 | 1.51 | +0.01, +0.01 |

For an error bar the charges were found again in r²SCAN+U with lighter settings: 500 eV, a 2×2×1 mesh, a grid of 60×72×120 points and no rVV10.

```
* Integrated atomic properties
# Integrable properties 1 to 4
# Id   cp   ncp   Name  Z   mult     Volume            Pop             Lap          electrons
  1    1    1      O    8   --   8.54788403E+01  9.11390344E+00  1.43062167E+00  7.14974840E+00
  2    2    1      O    8   --   8.54788403E+01  9.11390344E+00  1.43062167E+00  7.14974840E+00
  3    3    1      O    8   --   8.54788403E+01  9.11390344E+00  1.43062167E+00  7.14974840E+00
  4    4    1      O    8   --   8.54788403E+01  9.11390344E+00  1.43062167E+00  7.14974840E+00
  5    5    2      O    8   --   8.26925939E+01  9.43943622E+00  5.99919855E-02  7.14477855E+00
  6    6    2      O    8   --   8.26925939E+01  9.43943622E+00  5.99919855E-02  7.14477855E+00
  7    7    3      O    8   --   8.41627504E+01  9.28471256E+00  4.10462363E-01  7.18491230E+00
  8    8    3      O    8   --   8.41627504E+01  9.28471256E+00  4.10462363E-01  7.18491230E+00
  9    9    4      O    8   --   9.17242842E+01  9.14046173E+00 -7.60419118E-02  7.08803397E+00
  10   10   4      O    8   --   9.17242842E+01  9.14046173E+00 -7.60419127E-02  7.08803397E+00
  11   11   4      O    8   --   9.17242842E+01  9.14046173E+00 -7.60419118E-02  7.08803397E+00
  12   12   4      O    8   --   9.17242842E+01  9.14046173E+00 -7.60419127E-02  7.08803397E+00
  13   13   5      O    8   --   9.79283691E+01  9.10742168E+00  4.17342186E+00  7.15584871E+00
  14   14   5      O    8   --   9.79283691E+01  9.10742168E+00  4.17342186E+00  7.15584871E+00
  15   15   6      Cr   24  --   5.13973932E+01  5.99398572E+01 -3.05050140E+00  1.20800025E+01
  16   16   6      Cr   24  --   5.13973932E+01  5.99398572E+01 -3.05050140E+00  1.20800025E+01
  17   17   7      Cr   24  --   5.35096124E+01  2.10742195E+01 -3.62927653E-01  1.20898635E+01
  18   18   7      Cr   24  --   5.35096124E+01  2.10742195E+01 -3.62927653E-01  1.20898635E+01
  19   19   8      Se   34  --   9.31879817E+01  3.07454484E+01  5.39196955E-01  3.88959351E+00
  20   20   8      Se   34  --   9.31879817E+01  3.07454484E+01  5.39196955E-01  3.88959351E+00
  21   21   9      Se   34  --   9.69435081E+01  4.17986390E+01 -4.47880361E+00  3.97943420E+00
  22   22   9      Se   34  --   9.69435081E+01  4.17986390E+01 -4.47880361E+00  3.97943420E+00
------------------------------------------------------------------------------------------------
  Sum                            1.82845692E+03  4.35796930E+02 -1.49533719E-10  1.63999996E+02
```

critic2 took 1.2 s, reading the grids included, with 16 threads (AMD EPYC).

Then they were found with those settings in the hybrid HSE06, with no U.

```
       N       E                     dE             d eps       ncg     rms          rms(c)
DAV:   1    -0.204081044048E+03   -0.20408E+03   -0.27348E+00  2584   0.171E+01    0.134E+00
DAV:   2    -0.204122584202E+03   -0.41540E-01   -0.27383E-01  3220   0.488E+00    0.109E+00
DAV:   3    -0.204117734048E+03    0.48502E-02   -0.30690E-02  3116   0.139E+00    0.798E-01
DAV:   4    -0.204114762734E+03    0.29713E-02   -0.79123E-03  2660   0.794E-01    0.571E-01
DAV:   5    -0.204113402280E+03    0.13605E-02   -0.27222E-03  1932   0.508E-01    0.424E-01
DAV:   6    -0.204112797614E+03    0.60467E-03   -0.16724E-03  1624   0.433E-01    0.312E-01
DAV:   7    -0.204112554673E+03    0.24294E-03   -0.94478E-04  1328   0.393E-01    0.232E-01
DAV:   8    -0.204112456297E+03    0.98376E-04   -0.62902E-04  1144   0.375E-01    0.172E-01
DAV:   9    -0.204112434026E+03    0.22271E-04   -0.54971E-04  1096   0.384E-01    0.129E-01
DAV:  10    -0.204112452322E+03   -0.18296E-04   -0.53496E-04  1068   0.346E-01    0.950E-02
DAV:  11    -0.204112484416E+03   -0.32093E-04   -0.44318E-04  1036   0.352E-01    0.711E-02
DAV:  12    -0.204112519756E+03   -0.35340E-04   -0.38679E-04  1000   0.301E-01    0.526E-02
DAV:  13    -0.204112552557E+03   -0.32801E-04   -0.31831E-04   988   0.301E-01    0.396E-02
DAV:  14    -0.204112580935E+03   -0.28378E-04   -0.26562E-04   976   0.251E-01
   1 F= -.20411258E+03 E0= -.20411258E+03  d E =-.184430E-30  mag=    12.0000
```

```
* Integrated atomic properties
# Integrable properties 1 to 4
# Id   cp   ncp   Name  Z   mult     Volume            Pop             Lap          electrons
  1    1    1      O    8   --   8.55860467E+01  9.12383854E+00  1.37242810E+00  7.15961624E+00
  2    2    1      O    8   --   8.55860374E+01  9.12383785E+00  1.37243655E+00  7.15961565E+00
  3    3    1      O    8   --   8.55860470E+01  9.12383805E+00  1.37239604E+00  7.15961628E+00
  4    4    1      O    8   --   8.55860288E+01  9.12383761E+00  1.37240749E+00  7.15961553E+00
  5    5    2      O    8   --   8.27433919E+01  9.44812367E+00  7.44882243E-02  7.15358174E+00
  6    6    2      O    8   --   8.27433834E+01  9.44812323E+00  7.44893119E-02  7.15358140E+00
  7    7    3      O    8   --   8.39938666E+01  9.28247252E+00  3.51553142E-01  7.18317882E+00
  8    8    3      O    8   --   8.39938516E+01  9.28247198E+00  3.51556165E-01  7.18317752E+00
  9    9    4      O    8   --   9.20313965E+01  9.15566744E+00 -8.02557450E-02  7.10321078E+00
  10   10   4      O    8   --   9.20314145E+01  9.15566791E+00 -8.02527784E-02  7.10321149E+00
  11   11   4      O    8   --   9.20313771E+01  9.15566656E+00 -8.02531435E-02  7.10320977E+00
  12   12   4      O    8   --   9.20313893E+01  9.15566687E+00 -8.02475146E-02  7.10321026E+00
  13   13   5      O    8   --   9.83102978E+01  9.12405810E+00  4.51474595E+00  7.17202676E+00
  14   14   5      O    8   --   9.83103354E+01  9.12405991E+00  4.51479835E+00  7.17202841E+00
  15   15   6      Cr   24  --   5.16915802E+01  5.99457059E+01 -2.93653222E+00  1.20839051E+01
  16   16   6      Cr   24  --   5.16916291E+01  5.99457119E+01 -2.93654811E+00  1.20839079E+01
  17   17   7      Cr   24  --   5.38075484E+01  2.10801645E+01 -3.22606919E-01  1.20952856E+01
  18   18   7      Cr   24  --   5.38075345E+01  2.10801627E+01 -3.22600510E-01  1.20952835E+01
  19   19   8      Se   34  --   9.22924850E+01  3.07013731E+01  4.62698653E-01  3.84594495E+00
  20   20   8      Se   34  --   9.22924741E+01  3.07013732E+01  4.62699692E-01  3.84594520E+00
  21   21   9      Se   34  --   9.61544037E+01  4.17592580E+01 -4.72867576E+00  3.94042222E+00
  22   22   9      Se   34  --   9.61543965E+01  4.17592555E+01 -4.72872498E+00  3.94042090E+00
------------------------------------------------------------------------------------------------
  Sum                            1.82845692E+03  4.35800335E+02 -2.42987852E-10  1.63999996E+02
```

The error bar is the root of the sum of the squares of the two changes in each element's mean. It covers the settings and the choice between these two functionals, and not the choice of how to divide space.

| Element | First run (e) | Lighter settings (e) | HSE06 (e) | ± |
| --- | --- | --- | --- | --- |
| Cr | +1.918 | +1.915 | +1.910 | 0.006 |
| Se | +2.067 | +2.066 | +2.107 | 0.041 |
| O | -1.139 | -1.137 | -1.148 | 0.011 |

Hirshfeld's rule divides space otherwise. It shares the density at each point among the atoms in proportion to their free, neutral densities, and usually gives smaller charges. Here it was applied to the smooth valence density of the first run.

```
* Integrated atomic properties
# Integrable properties 1 to 4
# Id   cp   ncp   Name  Z   mult     Volume            Pop             Lap          electrons
  1    1    1      O    8   --   5.60545855E+01  8.31616422E+00 -2.21389450E+00  6.26219288E+00
  2    2    1      O    8   --   5.60545855E+01  8.31616422E+00 -2.21389450E+00  6.26219288E+00
  3    3    1      O    8   --   5.60545855E+01  8.31616422E+00 -2.21389450E+00  6.26219288E+00
  4    4    1      O    8   --   5.60545855E+01  8.31616422E+00 -2.21389450E+00  6.26219288E+00
  5    5    2      O    8   --   5.44184153E+01  8.24558585E+00 -2.18834604E+00  6.25962856E+00
  6    6    2      O    8   --   5.44184153E+01  8.24558585E+00 -2.18834604E+00  6.25962856E+00
  7    7    3      O    8   --   5.76730724E+01  8.40043022E+00 -1.78200872E+00  6.43756589E+00
  8    8    3      O    8   --   5.76730724E+01  8.40043022E+00 -1.78200872E+00  6.43756589E+00
  9    9    4      O    8   --   6.40706989E+01  8.29020067E+00 -1.94327351E+00  6.30575740E+00
  10   10   4      O    8   --   6.40706989E+01  8.29020067E+00 -1.94327351E+00  6.30575740E+00
  11   11   4      O    8   --   6.40706989E+01  8.29020067E+00 -1.94327351E+00  6.30575740E+00
  12   12   4      O    8   --   6.40706989E+01  8.29020067E+00 -1.94327351E+00  6.30575740E+00
  13   13   5      O    8   --   6.39019698E+01  8.31070150E+00 -2.00624583E+00  6.31079197E+00
  14   14   5      O    8   --   6.39019698E+01  8.31070150E+00 -2.00624583E+00  6.31079197E+00
  15   15   6      Cr   24  --   1.02544168E+02  4.29599434E+01  3.54600668E+00  1.34399254E+01
  16   16   6      Cr   24  --   1.02544168E+02  4.29599434E+01  3.54600668E+00  1.34399254E+01
  17   17   7      Cr   24  --   1.11107350E+02  2.32125663E+01  3.76356500E+00  1.34496572E+01
  18   18   7      Cr   24  --   1.11107350E+02  2.32125663E+01  3.76356500E+00  1.34496572E+01
  19   19   8      Se   34  --   1.40287805E+02  3.22306177E+01  3.52286979E+00  5.41872414E+00
  20   20   8      Se   34  --   1.40287805E+02  3.22306177E+01  3.52286979E+00  5.41872414E+00
  21   21   9      Se   34  --   1.44045109E+02  3.22681970E+01  3.45849513E+00  5.54780505E+00
  22   22   9      Se   34  --   1.44045109E+02  3.22681970E+01  3.45849513E+00  5.54780505E+00
------------------------------------------------------------------------------------------------
  Sum                            1.82845692E+03  3.77681544E+02 -7.82307552E-12  1.63999998E+02
```

critic2 took 7.1 s, reading the grids included, with 16 threads (AMD EPYC).

| Element | Valence | Mean N | Hirshfeld charge (e) | Bader charge (e) |
| --- | --- | --- | --- | --- |
| Cr | 14 | 13.445 | +0.555 | +1.918 |
| Se | 6 | 5.483 | +0.517 | +2.067 |
| O | 6 | 6.306 | -0.306 | -1.139 |

The nominal charges are oxidation states that were assumed with the composition, and not calculated, so they need not be this structure's. Against them the mean Bader charges are Cr +1.92 for +3 (64%), Se +2.07 for +4 (52%) and O -1.14 for -2 (57%).

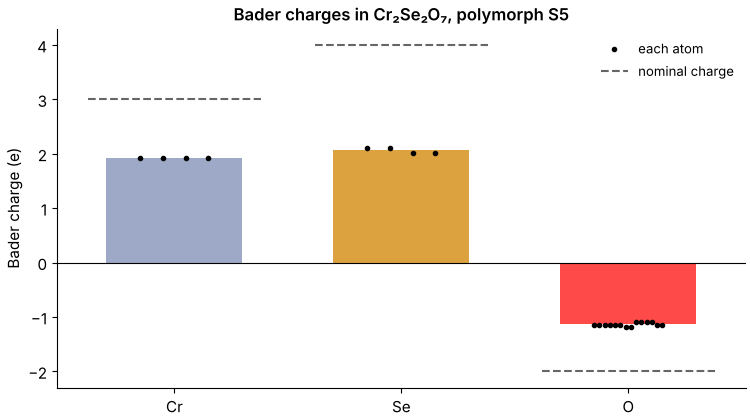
The Bader charge of each atom (dots) and each element's mean (bars), with the assumed nominal charges (dashed).

Neighbours are pairs with no third atom in the sphere that they span, and within 1.2 times either atom's nearest distance, with each distance scaled by the two covalent radii. A contact with under a fifth of the density of the densest one between the same elements is left out, as is one whose line dips twice. Along each pair's straight line the density of all electrons was interpolated, and its least value found. That lies close to the bond critical point of an unbent bond. It is low where closed shells touch, and higher where electrons are shared. Its place divides the distance into two radii.

| Pair | Distance (Å) | In the cell | Least density (e/Å³) | First radius (Å) | Second radius (Å) |
| --- | --- | --- | --- | --- | --- |
| Se2–O5 | 1.683 | 2 | 1.471 | 0.81 | 0.88 |
| Se1–O1 | 1.731 | 4 | 1.343 | 0.83 | 0.90 |
| Se1–O2 | 1.736 | 2 | 1.326 | 0.83 | 0.90 |
| Se2–O4 | 1.740 | 4 | 1.340 | 0.84 | 0.90 |
| Cr1–O3 | 1.902 | 4 | 0.759 | 0.93 | 0.97 |
| Cr2–O3 | 1.915 | 2 | 0.733 | 0.94 | 0.98 |
| Cr2–O4 | 1.956 | 4 | 0.654 | 0.94 | 1.02 |
| Cr2–O5 | 1.982 | 2 | 0.555 | 0.97 | 1.01 |
| Cr1–O2 | 2.015 | 4 | 0.499 | 0.97 | 1.05 |
| Cr1–O1 | 2.016 | 4 | 0.506 | 0.97 | 1.05 |
| Cr2–O1 | 2.078 | 4 | 0.427 | 1.00 | 1.08 |

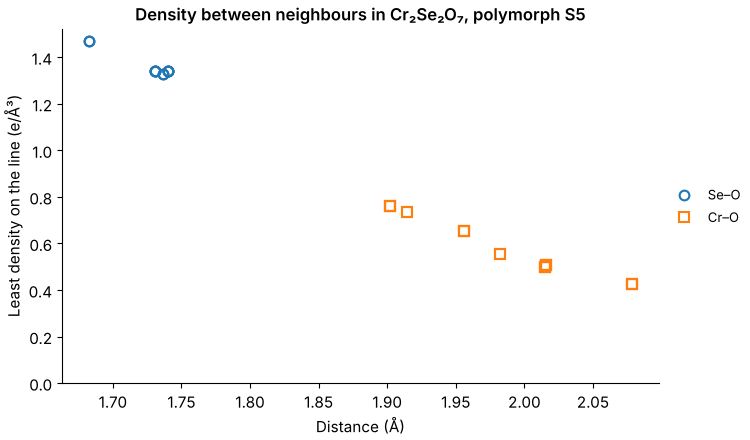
The least electron density on the straight line between each pair of neighbours, against their distance.

This is the density in e/Å³ along the densest contact of each pair of elements, against the share of the way from the first atom to the second.

| Share | Se–O, 1.68 Å | Cr–O, 1.90 Å |
| --- | --- | --- |
| 0.15 | 78.1 | 17.1 |
| 0.20 | 34.2 | 11.9 |
| 0.25 | 13.2 | 7.21 |
| 0.30 | 5.31 | 3.85 |
| 0.35 | 2.62 | 2.02 |
| 0.40 | 1.75 | 1.17 |
| 0.45 | 1.5 | 0.824 |
| 0.50 | 1.49 | 0.763 |
| 0.55 | 1.64 | 0.88 |
| 0.60 | 1.94 | 1.16 |
| 0.65 | 2.41 | 1.64 |
| 0.70 | 3.11 | 2.38 |
| 0.75 | 4.07 | 3.48 |
| 0.80 | 5.25 | 4.97 |
| 0.85 | 7.09 | 6.86 |

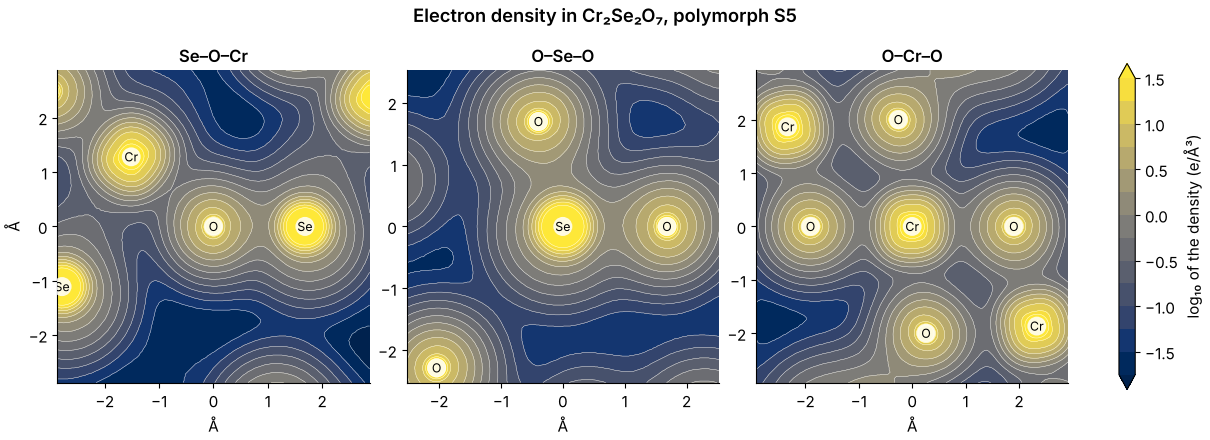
The density of all electrons in planes through Se–O–Cr, O–Se–O and O–Cr–O, with contours a quarter of a decade apart. Atoms within 0.35 Å of a plane are labelled.

The electron localisation function, ELF, is near 1 where electrons pair, 0.5 in a uniform gas, and near 0 between closed shells. It was found from the smooth valence orbitals, as the mean of the two spins', on a grid of 28×36×64 points, so it is only qualitative near a nucleus, and means nothing inside the cores. These are its values along the same lines.

| Share | Se–O | Cr–O |
| --- | --- | --- |
| 0.25 | 0.60 | 0.66 |
| 0.30 | 0.65 | 0.57 |
| 0.35 | 0.69 | 0.39 |
| 0.40 | 0.72 | 0.20 |
| 0.45 | 0.73 | 0.13 |
| 0.50 | 0.75 | 0.22 |
| 0.55 | 0.77 | 0.47 |
| 0.60 | 0.78 | 0.72 |
| 0.65 | 0.78 | 0.82 |
| 0.70 | 0.75 | 0.84 |
| 0.75 | 0.68 | 0.81 |

| Pair | Mean ELF where the density is least |
| --- | --- |
| Se–O | 0.75 |
| Cr–O | 0.14 |

Its maxima above 0.6 that lie over 0.45 Å from every nucleus mark bonding pairs, lone pairs, or the closed outer shell of an anion or a cation. One this close to a heavy atom can lie inside its core. In a void with almost no density the function is unreliable. Those over 0.5 Å beyond the nearest atom's covalent radius aren't listed. This is the highest beside each site.

| Nearest site | ELF | Fractional position | Distance (Å) | Next nearest | Its distance (Å) |
| --- | --- | --- | --- | --- | --- |
| Se2 | 0.99 | 0.214 0.750 0.469 | 0.82 | O5 | 2.14 |
| Se1 | 0.98 | 0.536 0.750 0.281 | 0.77 | O1 | 2.15 |
| O4 | 0.89 | 0.964 0.972 0.375 | 0.57 | Se2 | 2.06 |
| O5 | 0.88 | 0.321 0.278 0.453 | 0.56 | Se2 | 1.98 |
| O1 | 0.88 | 0.393 0.028 0.125 | 0.56 | Se1 | 1.88 |
| O3 | 0.88 | 0.250 0.750 0.875 | 0.58 | Cr2 | 2.13 |
| O2 | 0.88 | 0.321 0.250 0.953 | 0.55 | Se1 | 1.81 |
| Cr1 | 0.78 | 0.071 0.056 0.016 | 0.48 | O2 | 1.71 |
| Cr2 | 0.78 | 0.107 0.250 0.297 | 0.46 | O4 | 1.71 |

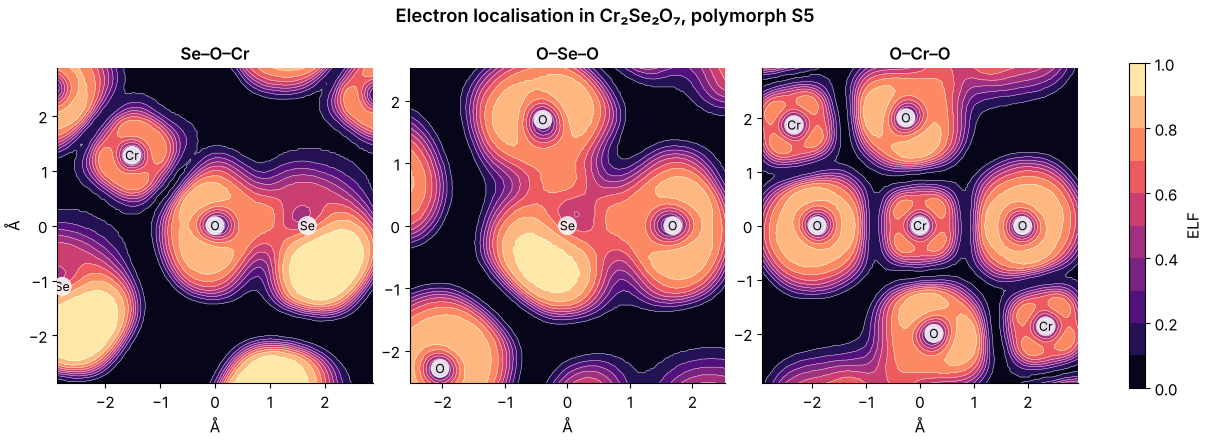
The electron localisation function of the valence electrons in planes through Se–O–Cr, O–Se–O and O–Cr–O. Atoms within 0.35 Å of a plane are labelled, and values inside their cores mean nothing. Any specks or ragged edges where the density is low are numerical noise.

VASP averages an electron's electrostatic energy in the smooth density over a small sphere round each nucleus. Between atoms of one element, a lower energy tends to bind the core electrons more tightly. It isn't a core level, which also feels exchange and correlation, and the true shape of the atom's own shells inside its sphere. So calculated core levels can split by more or less. These are VASP's values in eV, with the atoms in order of atomic number.

```
 average (electrostatic) potential at core
       1-120.5044       2-120.5044       3-120.5044       4-120.5044       5-120.5617
       6-120.5617       7-118.6764       8-118.6764       9-119.4448      10-119.4448
      11-119.4448      12-119.4448      13-119.6359      14-119.6359      15 -99.0335
      16 -99.0335      17 -98.8760      18 -98.8760      19 -61.4605      20 -61.4605
      21 -60.5313      22 -60.5313
```

| Site | Energy at the core (eV) | Below the element's mean (eV) | Madelung potential of the Bader charges (V) | Of the nominal charges (V) |
| --- | --- | --- | --- | --- |
| Cr1 | -99.034 | +0.08 | -24.41 | -42.51 |
| Cr2 | -98.876 | -0.08 | -21.80 | -35.95 |
| Se1 | -61.461 | +0.46 | -23.61 | -44.00 |
| Se2 | -60.531 | -0.46 | -19.90 | -36.36 |
| O1 | -120.504 | +0.68 | +13.56 | +21.99 |
| O2 | -120.562 | +0.74 | +12.79 | +20.14 |
| O3 | -118.676 | -1.15 | +12.71 | +17.79 |
| O4 | -119.445 | -0.38 | +14.83 | +28.55 |
| O5 | -119.636 | -0.19 | +16.45 | +31.29 |

The Madelung potentials are Ewald sums over point charges at the other nuclei. A higher one binds electrons more tightly, but it leaves out the atom's own charge and the shapes of its neighbours, so it need not follow small shifts. Their energy, E = ½ Σ qV, is -13.23 eV per atom with the Bader charges and -40.79 with the nominal ones.

## Thermal expansion and heat capacity of polymorph S5

The phonons here are calculated in the learned interatomic potential that was used for the structure search.

A harmonic crystal doesn't expand. A real one does because its frequencies change with strain, so that straining it can lower the phonons' free energy at the cost of some elastic energy. Two routes are taken. The first expands to first order about the static structure, which gives every direction. The second finds the least of the free energy over several volumes, which also gives the bulk modulus against temperature, but it keeps the static shape of the cell at each volume. Neither includes the change of frequency that the phonons' own amplitudes bring.

### Polymorph S5

The structure (P2_1/m, 22 atoms) was taken from DFT and relaxed again in the learned potential, since phonons need a structure at rest in the forces that are used. Its volume went from 12.316 to 12.330 Å³ per atom, a change of 0.1%, and the furthest that an atom moved within the cell was 0.037 Å. The conventional cell is then a = 4.603, b = 5.793 and c = 10.179 Å, with α = 90.0°, β = 92.0° and γ = 90.0°.

The force constants come from moving each of the 22 atoms of the primitive cell by ±0.02 Å along three axes, in a supercell of 2882 atoms. On a mesh of 12×10×6 wave vectors, which avoids Γ, the frequencies reach 27.40 THz and average 12.17 THz. The lowest is 0.40 THz, so none is imaginary.

The mesh's modes are spread as follows, per atom of the crystal. Each mode is divided among the elements by their shares of its kinetic energy.

| Frequency (THz) | All | O | Cr | Se |
| --- | --- | --- | --- | --- |
| 0.00 to 0.91 | 0.0053 | 0.0019 | 0.0012 | 0.0022 |
| 0.91 to 1.83 | 0.0548 | 0.0209 | 0.0092 | 0.0247 |
| 1.83 to 2.74 | 0.1160 | 0.0461 | 0.0199 | 0.0500 |
| 2.74 to 3.65 | 0.1237 | 0.0375 | 0.0282 | 0.0580 |
| 3.65 to 4.57 | 0.1635 | 0.0505 | 0.0284 | 0.0846 |
| 4.57 to 5.48 | 0.1188 | 0.0481 | 0.0203 | 0.0505 |
| 5.48 to 6.39 | 0.1798 | 0.0871 | 0.0439 | 0.0488 |
| 6.39 to 7.31 | 0.1681 | 0.0931 | 0.0479 | 0.0270 |
| 7.31 to 8.22 | 0.1021 | 0.0518 | 0.0301 | 0.0202 |
| 8.22 to 9.13 | 0.1557 | 0.0933 | 0.0410 | 0.0213 |
| 9.13 to 10.05 | 0.1866 | 0.0937 | 0.0652 | 0.0277 |
| 10.05 to 10.96 | 0.0972 | 0.0495 | 0.0347 | 0.0130 |
| 10.96 to 11.87 | 0.1297 | 0.0635 | 0.0473 | 0.0189 |
| 11.87 to 12.79 | 0.0773 | 0.0557 | 0.0169 | 0.0047 |
| 12.79 to 13.70 | 0.1357 | 0.1049 | 0.0189 | 0.0119 |
| 13.70 to 14.61 | 0.0944 | 0.0794 | 0.0143 | 0.0008 |
| 14.61 to 15.53 | 0.0881 | 0.0747 | 0.0113 | 0.0022 |
| 15.53 to 16.44 | 0.1801 | 0.1582 | 0.0138 | 0.0081 |
| 16.44 to 17.35 | 0.0918 | 0.0754 | 0.0135 | 0.0028 |
| 17.35 to 18.27 | 0.0703 | 0.0586 | 0.0102 | 0.0016 |
| 18.27 to 19.18 | 0.0961 | 0.0768 | 0.0170 | 0.0023 |
| 19.18 to 20.09 | 0.0318 | 0.0245 | 0.0048 | 0.0025 |
| 20.09 to 21.01 | 0.1322 | 0.1113 | 0.0026 | 0.0183 |
| 21.01 to 21.92 | 0.0465 | 0.0404 | 0.0006 | 0.0055 |
| 21.92 to 22.83 | 0.1129 | 0.0976 | 0.0013 | 0.0140 |
| 22.83 to 23.75 | 0.0495 | 0.0420 | 0.0014 | 0.0061 |
| 23.75 to 24.66 | 0.0101 | 0.0088 | 0.0001 | 0.0012 |
| 24.66 to 25.57 | 0.0909 | 0.0835 | 0.0008 | 0.0066 |
| 25.57 to 26.49 | 0.0563 | 0.0500 | 0.0004 | 0.0059 |
| 26.49 to 27.40 | 0.0346 | 0.0303 | 0.0002 | 0.0041 |

#### Heat capacity and entropy

With x = hν/kT, a mode adds k·x²eˣ/(eˣ − 1)² to the heat capacity, k[x/(eˣ − 1) − ln(1 − e⁻ˣ)] to the entropy, and hν/2 + kT ln(1 − e⁻ˣ) to the free energy. These are averaged over the mesh, and given per atom. The mean square frequency is 195.50 THz², which corresponds to a Debye temperature of (h/k)·√(5⟨ν²⟩/3) = 866 K.

| T (K) | Free energy (meV) | Energy (meV) | Entropy (k) | Cv (k) | Cv (J/(g K)) |
| --- | --- | --- | --- | --- | --- |
| 0 | 75.49 | 75.49 | 0.0000 | 0.0000 | 0.0000 |
| 30 | 75.46 | 75.59 | 0.0485 | 0.1187 | 0.0290 |
| 40 | 75.40 | 75.73 | 0.0943 | 0.2062 | 0.0504 |
| 50 | 75.30 | 75.94 | 0.1506 | 0.3031 | 0.0741 |
| 75 | 74.79 | 76.87 | 0.3219 | 0.5604 | 0.1371 |
| 100 | 73.89 | 78.36 | 0.5182 | 0.8146 | 0.1992 |
| 125 | 72.55 | 80.37 | 0.7259 | 1.0534 | 0.2577 |
| 150 | 70.76 | 82.88 | 0.9377 | 1.2727 | 0.3113 |
| 200 | 65.81 | 89.20 | 1.3572 | 1.6470 | 0.4028 |
| 250 | 59.09 | 96.95 | 1.7574 | 1.9375 | 0.4739 |
| 300 | 50.71 | 105.80 | 2.1310 | 2.1573 | 0.5277 |
| 350 | 40.77 | 115.46 | 2.4766 | 2.3225 | 0.5681 |
| 400 | 29.40 | 125.75 | 2.7952 | 2.4474 | 0.5986 |
| 450 | 16.72 | 136.51 | 3.0892 | 2.5428 | 0.6220 |
| 500 | 2.81 | 147.63 | 3.3611 | 2.6168 | 0.6400 |
| 600 | −28.30 | 170.67 | 3.8482 | 2.7212 | 0.6656 |
| 700 | −63.33 | 194.43 | 4.2731 | 2.7891 | 0.6822 |
| 800 | −101.80 | 218.68 | 4.6488 | 2.8354 | 0.6935 |
| 900 | −143.34 | 243.26 | 4.9847 | 2.8682 | 0.7015 |
| 1000 | −187.62 | 268.08 | 5.2882 | 2.8922 | 0.7074 |

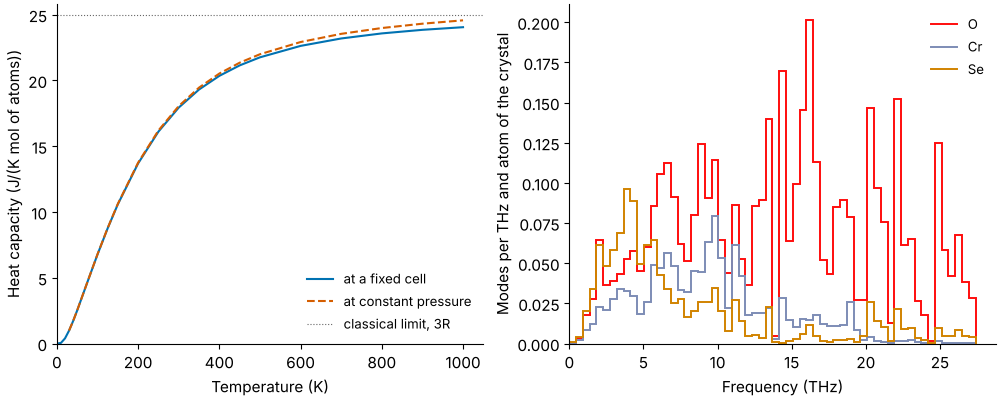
The lattice's heat capacity in S5 (left), and the density of the phonons from which it comes, divided among the elements by their shares of each mode's kinetic energy (right).

#### Stiffness

The cell was strained by ±0.6% in each of the six Voigt directions, with shears as engineering strains, and its atoms were relaxed each time. x, y and z are the Cartesian axes in which the conventional cell's unit vectors are a = (1.000, 0.000, 0.000), b = (0.000, 1.000, 0.000), c = (−0.035, 0.000, 0.999). Stresses are in GPa, and positive in tension.

| Strain | xx | yy | zz | yz | xz | xy | Energy (meV/atom) | Largest shift (Å) |
| --- | --- | --- | --- | --- | --- | --- | --- | --- |
| +xx | 0.774 | 0.238 | 0.136 | 0.000 | −0.064 | 0.000 | 0.180 | 0.020 |
| −xx | −0.794 | −0.256 | −0.147 | 0.000 | 0.064 | 0.000 | 0.183 | 0.019 |
| +yy | 0.239 | 0.813 | 0.114 | 0.000 | 0.008 | 0.000 | 0.189 | 0.010 |
| −yy | −0.256 | −0.837 | −0.122 | 0.000 | −0.007 | 0.000 | 0.193 | 0.010 |
| +zz | 0.134 | 0.110 | 0.370 | 0.000 | 0.003 | 0.000 | 0.088 | 0.020 |
| −zz | −0.149 | −0.126 | −0.415 | 0.000 | 0.003 | 0.000 | 0.094 | 0.019 |
| +yz | −0.003 | −0.002 | −0.005 | 0.179 | −0.002 | 0.041 | 0.042 | 0.010 |
| −yz | −0.003 | −0.002 | −0.005 | −0.179 | −0.002 | −0.041 | 0.042 | 0.010 |
| +xz | −0.066 | 0.004 | −0.004 | 0.000 | 0.208 | 0.000 | 0.049 | 0.011 |
| −xz | 0.063 | −0.011 | −0.004 | 0.000 | −0.210 | 0.000 | 0.049 | 0.011 |
| +xy | −0.004 | −0.003 | −0.002 | 0.041 | 0.000 | 0.394 | 0.091 | 0.007 |
| −xy | −0.004 | −0.003 | −0.002 | −0.041 | 0.000 | −0.394 | 0.091 | 0.007 |

Each column of the stiffness is the difference between two such stresses over 0.012. So C₁₁ = (0.774 − (−0.794))/0.012 = 130.7 GPa. Making the matrix symmetric and giving it the relaxed structure's symmetry changes no entry by more than 0.1 GPa.

| C (GPa) | xx | yy | zz | yz | xz | xy |
| --- | --- | --- | --- | --- | --- | --- |
| xx | 130.7 | 41.2 | 23.6 | 0.0 | −10.7 | 0.0 |
| yy | 41.2 | 137.5 | 19.7 | 0.0 | 1.2 | 0.0 |
| zz | 23.6 | 19.7 | 65.4 | 0.0 | 0.0 | 0.0 |
| yz | 0.0 | 0.0 | 0.0 | 29.9 | 0.0 | 6.9 |
| xz | −10.7 | 1.2 | 0.0 | 0.0 | 34.8 | 0.0 |
| xy | 0.0 | 0.0 | 0.0 | 6.9 | 0.0 | 65.6 |

Its least eigenvalue is 28.6 GPa, so it resists every strain. Its inverse is the compliance S, and one over the sum of S's upper left nine entries is the static bulk modulus under even pressure, 47.8 GPa.

#### Grüneisen parameters

The force constants were calculated again in each of the twelve strained cells. A mode with eigenvector e and angular frequency ω then has γᵢ = −⟨e|∂D/∂εᵢ|e⟩/(2ω²) = −∂ln ω/∂εᵢ, where D is the dynamical matrix, and its volume parameter is the mean of γ along x, y and z. The optical modes at Γ are these. Each tensor is given the relaxed structure's symmetry, since a supercell can have less. Modes within 0.005 THz share their mean. No separate long-range electric term is added to the phonons, so the splitting of longitudinal from transverse optical modes is missing at Γ and rough near it.

| Mode | THz | Mostly | γ xx | γ yy | γ zz | γ volume |
| --- | --- | --- | --- | --- | --- | --- |
| 4 | 2.26 | Se 60% | 1.78 | 1.62 | 1.59 | 1.66 |
| 5 | 2.43 | Se 42% | 1.80 | 2.59 | 3.27 | 2.56 |
| 6 | 2.54 | Se 60% | 1.16 | 2.33 | 3.77 | 2.42 |
| 7 | 3.01 | Se 48% | 2.03 | 1.58 | 0.53 | 1.38 |
| 8 | 3.50 | Se 55% | 0.13 | 1.27 | 3.21 | 1.53 |
| 9 | 3.84 | Se 54% | 0.35 | 0.02 | 0.38 | 0.25 |
| 10 | 4.05 | Se 59% | 0.18 | 0.27 | 1.05 | 0.50 |
| 11 | 5.07 | O 67% | −0.63 | −0.09 | 0.51 | −0.07 |
| 12 | 5.31 | O 42% | 1.37 | 0.21 | −0.19 | 0.46 |
| 13 | 6.00 | Se 70% | 0.53 | 0.80 | 0.64 | 0.66 |
| 14 | 6.16 | Se 52% | 0.89 | 0.74 | 0.05 | 0.56 |
| 15 | 6.21 | Cr 52% | 0.74 | −0.27 | 0.04 | 0.17 |
| 16 | 6.26 | O 75% | 1.85 | 0.53 | 1.58 | 1.32 |
| 17 | 6.38 | Cr 60% | 0.91 | 0.20 | 0.11 | 0.41 |
| 18 | 6.67 | O 55% | 1.80 | 0.94 | −0.12 | 0.87 |
| 19 | 7.12 | O 71% | 0.05 | 0.30 | 0.23 | 0.19 |
| 20 | 7.32 | O 64% | 1.60 | 0.75 | 0.11 | 0.82 |
| 21 | 7.50 | O 67% | 0.38 | 0.32 | 0.50 | 0.40 |
| 22 | 7.51 | O 61% | 0.38 | 0.32 | 0.50 | 0.40 |
| 23 | 8.13 | Cr 50% | 0.64 | 0.78 | 0.27 | 0.56 |
| 24 | 8.36 | O 42% | 0.56 | −0.26 | 0.40 | 0.23 |
| 25 | 8.63 | O 85% | 0.88 | 0.42 | 0.46 | 0.59 |
| 26 | 8.81 | O 79% | 0.63 | 0.80 | 1.09 | 0.84 |
| 27 | 9.15 | O 73% | 1.15 | 1.08 | 0.41 | 0.88 |
| 28 | 9.40 | Cr 66% | 0.39 | 0.19 | 0.20 | 0.26 |
| 29 | 9.59 | Cr 33% | 0.22 | 0.17 | 0.92 | 0.44 |
| 30 | 9.68 | O 36% | 0.32 | 0.35 | 0.51 | 0.39 |
| 31 | 10.04 | O 50% | 1.45 | 1.59 | 0.45 | 1.16 |
| 32 | 10.80 | O 57% | 0.83 | 0.33 | −0.09 | 0.36 |
| 33 | 10.92 | Cr 53% | 0.49 | 0.22 | 0.11 | 0.27 |
| 34 | 11.60 | Cr 52% | 1.02 | 1.01 | 0.09 | 0.71 |
| 35 | 11.80 | O 83% | 0.35 | 0.36 | 0.05 | 0.26 |
| 36 | 11.99 | Cr 61% | 0.63 | 0.51 | 0.28 | 0.47 |
| 37 | 12.10 | O 96% | 1.36 | 0.96 | 0.49 | 0.94 |
| 38 | 12.99 | O 78% | 1.30 | 0.53 | 0.51 | 0.78 |
| 39 | 13.32 | O 93% | 1.18 | 0.30 | 0.19 | 0.56 |
| 40 | 13.41 | O 82% | 1.16 | 0.12 | 0.40 | 0.56 |
| 41 | 14.34 | O 85% | 0.81 | 0.43 | 0.59 | 0.61 |
| 42 | 14.34 | O 84% | 0.79 | 0.44 | 0.54 | 0.59 |
| 43 | 14.78 | O 83% | 0.42 | 0.82 | 0.42 | 0.55 |
| 44 | 15.53 | O 97% | 1.01 | 0.77 | 0.20 | 0.66 |
| 45 | 15.79 | O 94% | 0.25 | 0.89 | 0.18 | 0.44 |
| 46 | 15.85 | O 88% | 1.34 | 1.46 | 0.17 | 0.99 |
| 47 | 16.04 | O 87% | 0.19 | 0.08 | 0.28 | 0.18 |
| 48 | 16.40 | O 80% | 0.61 | 0.86 | 0.15 | 0.54 |
| 49 | 16.85 | O 71% | 0.25 | 0.14 | 0.56 | 0.32 |
| 50 | 16.94 | O 71% | 0.07 | 0.88 | 0.39 | 0.45 |
| 51 | 17.28 | O 87% | 0.32 | 0.26 | 0.36 | 0.31 |
| 52 | 18.29 | O 99% | 0.29 | 0.65 | 0.27 | 0.40 |
| 53 | 19.05 | O 80% | 0.48 | 0.47 | 0.25 | 0.40 |
| 54 | 19.57 | O 70% | 0.19 | 0.62 | 0.27 | 0.36 |
| 55 | 19.86 | O 83% | 0.07 | 0.08 | −0.05 | 0.03 |
| 56 | 20.16 | O 82% | 0.04 | 0.00 | 0.06 | 0.04 |
| 57 | 20.89 | O 85% | 0.57 | 0.54 | −0.05 | 0.35 |
| 58 | 20.92 | O 83% | 0.61 | 0.52 | 0.10 | 0.41 |
| 59 | 21.30 | O 89% | 0.59 | 0.50 | 0.12 | 0.40 |
| 60 | 22.17 | O 88% | 0.42 | 0.38 | 0.00 | 0.27 |
| 61 | 22.19 | O 87% | 0.21 | 0.07 | 0.07 | 0.12 |
| 62 | 22.22 | O 87% | 0.23 | 0.11 | 0.00 | 0.12 |
| 63 | 24.88 | O 91% | 0.50 | 0.45 | 0.02 | 0.32 |
| 64 | 25.31 | O 92% | 0.46 | 0.39 | 0.06 | 0.30 |
| 65 | 25.98 | O 89% | 0.23 | 0.04 | 0.11 | 0.13 |
| 66 | 25.98 | O 89% | 0.21 | 0.02 | 0.20 | 0.14 |

Over the whole mesh, with the branches numbered by frequency at each wave vector:

| Branch | Range (THz) | Mean γ | Its standard deviation | Heat capacity at 300 K (k) | Mostly |
| --- | --- | --- | --- | --- | --- |
| 1 | 0.40 to 2.04 | 1.42 | 1.45 | 0.995 | Se 46% |
| 2 | 0.43 to 2.25 | 1.70 | 0.50 | 0.993 | Se 41% |
| 3 | 0.76 to 2.72 | 1.64 | 0.62 | 0.990 | O 40% |
| 4 | 1.75 to 3.35 | 1.24 | 0.49 | 0.984 | Se 47% |
| 5 | 1.98 to 3.58 | 1.15 | 0.50 | 0.981 | Se 47% |
| 6 | 2.51 to 3.78 | 1.03 | 0.47 | 0.977 | Se 48% |
| 7 | 3.02 to 4.18 | 0.91 | 0.35 | 0.972 | Se 50% |
| 8 | 3.30 to 4.29 | 0.78 | 0.42 | 0.969 | Se 51% |
| 9 | 3.70 to 4.43 | 0.60 | 0.24 | 0.965 | Se 54% |
| 10 | 3.98 to 4.60 | 0.68 | 0.16 | 0.961 | Se 51% |
| 11 | 4.37 to 5.24 | 0.71 | 0.37 | 0.952 | Se 44% |
| 12 | 4.61 to 5.47 | 0.65 | 0.27 | 0.947 | O 41% |
| 13 | 4.98 to 5.94 | 0.68 | 0.25 | 0.940 | O 41% |
| 14 | 5.34 to 6.11 | 0.66 | 0.29 | 0.934 | O 43% |
| 15 | 5.54 to 6.20 | 0.60 | 0.29 | 0.930 | O 47% |
| 16 | 5.81 to 6.66 | 0.68 | 0.26 | 0.924 | O 57% |
| 17 | 5.98 to 6.76 | 0.59 | 0.24 | 0.917 | O 54% |
| 18 | 6.17 to 6.96 | 0.62 | 0.22 | 0.913 | O 54% |
| 19 | 6.38 to 7.13 | 0.62 | 0.21 | 0.908 | O 52% |
| 20 | 6.67 to 7.33 | 0.54 | 0.25 | 0.902 | O 54% |
| 21 | 6.92 to 7.72 | 0.40 | 0.21 | 0.893 | O 51% |
| 22 | 7.31 to 8.04 | 0.52 | 0.27 | 0.884 | O 51% |
| 23 | 7.96 to 8.56 | 0.51 | 0.17 | 0.869 | O 51% |
| 24 | 8.26 to 8.65 | 0.38 | 0.13 | 0.861 | O 53% |
| 25 | 8.60 to 9.08 | 0.66 | 0.08 | 0.850 | O 66% |
| 26 | 8.72 to 9.38 | 0.49 | 0.17 | 0.843 | O 64% |
| 27 | 8.81 to 9.56 | 0.56 | 0.16 | 0.837 | O 63% |
| 28 | 9.13 to 9.80 | 0.55 | 0.12 | 0.829 | O 50% |
| 29 | 9.51 to 9.99 | 0.52 | 0.13 | 0.821 | O 46% |
| 30 | 9.64 to 10.16 | 0.55 | 0.11 | 0.814 | O 44% |
| 31 | 9.94 to 10.53 | 0.72 | 0.19 | 0.806 | O 47% |
| 32 | 10.07 to 10.90 | 0.57 | 0.13 | 0.796 | O 47% |
| 33 | 10.49 to 11.38 | 0.36 | 0.07 | 0.778 | O 63% |
| 34 | 11.09 to 11.57 | 0.44 | 0.08 | 0.768 | O 46% |
| 35 | 11.20 to 11.82 | 0.45 | 0.07 | 0.759 | O 47% |
| 36 | 11.62 to 12.51 | 0.59 | 0.25 | 0.738 | O 60% |
| 37 | 12.12 to 12.85 | 0.82 | 0.23 | 0.721 | O 78% |
| 38 | 12.75 to 13.01 | 0.84 | 0.06 | 0.709 | O 79% |
| 39 | 13.22 to 13.44 | 0.51 | 0.02 | 0.695 | O 76% |
| 40 | 13.27 to 13.81 | 0.49 | 0.05 | 0.689 | O 74% |
| 41 | 14.31 to 14.60 | 0.59 | 0.01 | 0.654 | O 85% |
| 42 | 14.35 to 14.62 | 0.60 | 0.01 | 0.653 | O 85% |
| 43 | 14.67 to 15.23 | 0.59 | 0.03 | 0.636 | O 80% |
| 44 | 15.27 to 15.55 | 0.74 | 0.03 | 0.617 | O 90% |
| 45 | 15.57 to 15.97 | 0.63 | 0.08 | 0.606 | O 89% |
| 46 | 15.61 to 16.13 | 0.57 | 0.11 | 0.598 | O 84% |
| 47 | 16.07 to 16.38 | 0.44 | 0.10 | 0.585 | O 89% |
| 48 | 16.25 to 16.75 | 0.46 | 0.05 | 0.581 | O 89% |
| 49 | 16.39 to 16.98 | 0.38 | 0.05 | 0.570 | O 83% |
| 50 | 16.56 to 17.50 | 0.34 | 0.05 | 0.557 | O 81% |
| 51 | 17.27 to 18.04 | 0.33 | 0.03 | 0.529 | O 81% |
| 52 | 18.02 to 18.83 | 0.30 | 0.04 | 0.511 | O 90% |
| 53 | 18.33 to 19.34 | 0.34 | 0.06 | 0.497 | O 82% |
| 54 | 18.74 to 19.78 | 0.37 | 0.06 | 0.482 | O 70% |
| 55 | 19.92 to 20.43 | 0.08 | 0.04 | 0.448 | O 83% |
| 56 | 20.11 to 20.56 | 0.09 | 0.05 | 0.445 | O 83% |
| 57 | 20.49 to 21.16 | 0.37 | 0.03 | 0.428 | O 86% |
| 58 | 20.75 to 21.33 | 0.39 | 0.02 | 0.418 | O 87% |
| 59 | 21.32 to 22.38 | 0.13 | 0.10 | 0.389 | O 87% |
| 60 | 22.09 to 22.48 | 0.16 | 0.08 | 0.382 | O 87% |
| 61 | 22.18 to 23.12 | 0.19 | 0.09 | 0.368 | O 85% |
| 62 | 22.29 to 24.29 | 0.30 | 0.05 | 0.349 | O 85% |
| 63 | 24.89 to 25.20 | 0.34 | 0.00 | 0.304 | O 92% |
| 64 | 24.91 to 25.32 | 0.34 | 0.01 | 0.301 | O 92% |
| 65 | 25.84 to 26.61 | 0.10 | 0.01 | 0.275 | O 89% |
| 66 | 25.95 to 27.40 | 0.13 | 0.01 | 0.263 | O 88% |

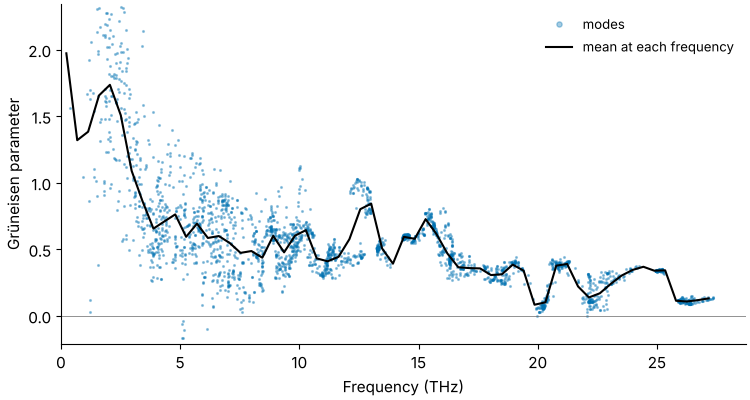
The volume Grüneisen parameters of 2,500 modes of S5 picked at random from the mesh, of which 17 lie outside the plot. A positive one softens as the crystal swells. Modes with a negative one hold 0.7% of the heat capacity at 300 K.

#### Expansion to first order

Warming at a fixed cell builds up a thermal pressure, positive in compression, whose slope with temperature is Σ c·γᵢ/V over the modes, where c is a mode's heat capacity. Letting the cell yield turns that into α = S·Σ c·γ/V. At 300 K, Cv = 2.1573 k per atom and V = 12.330 Å³ per atom, so Cv/V = 2.4156 MPa/K.

| Direction | γ, weighted by heat capacity | Thermal pressure's slope (MPa/K) | α (10⁻⁶/K) |
| --- | --- | --- | --- |
| xx | 0.642 | 1.551 | 7.27 |
| yy | 0.666 | 1.609 | 6.87 |
| zz | 0.613 | 1.482 | 17.97 |
| yz | 0.000 | 0.000 | 0.00 |
| xz | 0.113 | 0.272 | 9.79 |
| xy | 0.000 | 0.000 | 0.00 |

The first three add up to a volume coefficient of 32.1×10⁻⁶/K, and the shears are engineering strains. The tensor's principal values are 5.4, 6.9, 19.9×10⁻⁶/K. Zero-point motion alone swells the static cell by 0.76% in volume. The heat capacity at constant pressure adds T·V·α·C·α, which is 0.0138 k per atom at 300 K.

| T (K) | γ = αBV/Cv | α along a (10⁻⁶/K) | along b | along c | α volume | Volume over the static one (%) | Cp (J/(K mol of atoms)) |
| --- | --- | --- | --- | --- | --- | --- | --- |
| 30 | 1.827 | −0.81 | 1.18 | 4.57 | 5.08 | 0.770 | 0.987 |
| 40 | 1.577 | −0.74 | 1.64 | 6.51 | 7.61 | 0.776 | 1.716 |
| 50 | 1.387 | −0.47 | 2.02 | 8.05 | 9.84 | 0.785 | 2.523 |
| 75 | 1.097 | 0.58 | 2.79 | 10.71 | 14.39 | 0.816 | 4.667 |
| 100 | 0.944 | 1.78 | 3.44 | 12.44 | 18.01 | 0.856 | 6.787 |
| 125 | 0.852 | 2.91 | 4.04 | 13.70 | 21.02 | 0.905 | 8.781 |
| 150 | 0.791 | 3.90 | 4.60 | 14.68 | 23.55 | 0.961 | 10.615 |
| 200 | 0.712 | 5.44 | 5.56 | 16.08 | 27.46 | 1.089 | 13.751 |
| 250 | 0.666 | 6.52 | 6.31 | 17.00 | 30.19 | 1.234 | 16.195 |
| 300 | 0.636 | 7.27 | 6.87 | 17.61 | 32.11 | 1.390 | 18.052 |
| 350 | 0.616 | 7.80 | 7.28 | 18.04 | 33.47 | 1.554 | 19.456 |
| 400 | 0.601 | 8.19 | 7.59 | 18.34 | 34.46 | 1.724 | 20.524 |
| 450 | 0.591 | 8.48 | 7.83 | 18.56 | 35.20 | 1.898 | 21.347 |
| 500 | 0.584 | 8.70 | 8.01 | 18.73 | 35.76 | 2.075 | 21.992 |
| 600 | 0.573 | 9.01 | 8.26 | 18.95 | 36.53 | 2.437 | 22.919 |
| 700 | 0.567 | 9.20 | 8.42 | 19.10 | 37.03 | 2.805 | 23.542 |
| 800 | 0.563 | 9.33 | 8.53 | 19.19 | 37.36 | 3.177 | 23.984 |
| 900 | 0.560 | 9.43 | 8.61 | 19.26 | 37.59 | 3.552 | 24.313 |
| 1000 | 0.558 | 9.49 | 8.66 | 19.31 | 37.76 | 3.929 | 24.569 |

Under 30 K the mesh is too coarse for the few modes that count.

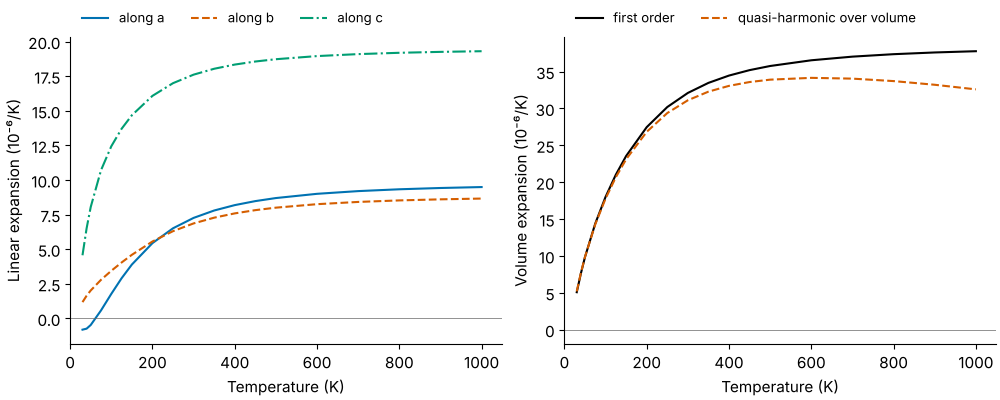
The coefficients of thermal expansion of S5, along the conventional cell's axes to first order (left) and of its volume (right). The quasi-harmonic curve ends where its least free energy leaves the volumes in the fit, or at 1,000 K.

#### The quasi-harmonic approximation over volume

At each of these volumes the cell's shape and the atoms were relaxed in the static potential, and the phonons were calculated again. Energies are in meV per atom, the static one being measured from the static minimum.

| Change (%) | Volume (Å³/atom) | Static energy | Static pressure (GPa) | Lowest mode (THz) | Mean (THz) | Phonons' free energy at 0 K | 300 K | 600 K | 900 K | In the fit |
| --- | --- | --- | --- | --- | --- | --- | --- | --- | --- | --- |
| −3.5 | 11.898 | 2.59 | 2.047 | 0.41 | 12.351 | 76.62 | 52.67 | −24.88 | −138.37 | yes |
| −2.0 | 12.083 | 0.80 | 1.077 | 0.41 | 12.268 | 76.11 | 51.79 | −26.41 | −140.59 | yes |
| −1.0 | 12.207 | 0.19 | 0.508 | 0.40 | 12.217 | 75.79 | 51.23 | −27.38 | −142.00 | yes |
| 0.0 | 12.330 | 0.00 | 0.000 | 0.40 | 12.170 | 75.49 | 50.71 | −28.30 | −143.34 | yes |
| 1.0 | 12.453 | 0.18 | −0.449 | 0.39 | 12.126 | 75.22 | 50.21 | −29.18 | −144.62 | yes |
| 2.0 | 12.577 | 0.68 | −0.839 | 0.37 | 12.087 | 74.98 | 49.75 | −29.99 | −145.81 | yes |
| 3.5 | 12.762 | 1.93 | −1.319 | 0.35 | 12.037 | 74.67 | 49.14 | −31.08 | −147.40 | yes |
| 5.0 | 12.947 | 3.67 | −1.673 | 0.33 | 11.998 | 74.43 | 48.62 | −32.00 | −148.76 | yes |
| 7.0 | 13.193 | 6.49 | −1.948 | 0.29 | 11.964 | 74.22 | 48.12 | −32.95 | −150.15 | yes |
| 9.5 | 13.501 | 10.33 | −2.005 | 0.16i | 11.953 | 74.15 | 47.87 | −33.40 | −150.80 | no |

Modes that are imaginary or under 0.1 THz are left out of the sums, and take their entropy with them. So the fit uses the longest run of volumes round the static one in which a real lowest mode keeps a third of its frequency, the share that is left out changes by under 0.05%, the cell relaxed, and the results lie on smooth curves.

The static energy is fitted by a third-order Birch–Murnaghan curve, which gives the calculated pressures within 0.05 GPa, and the phonons' free energy by a parabola, which misses it at 300 K by at most 0.023 meV per atom. Their sum F is least at the equilibrium volume. There B = V·∂²F/∂V², α = (∂s/∂V)/B with s the entropy, and Cp = Cv + T·V·B·α².

| T (K) | Volume (Å³/atom) | B (GPa) | α volume (10⁻⁶/K) | The same to first order | Cp (J/(K mol of atoms)) |
| --- | --- | --- | --- | --- | --- |
| 0 | 12.4189 | 46.7 | 0.0 | 0.0 | 0.000 |
| 50 | 12.4215 | 46.6 | 9.9 | 9.8 | 2.550 |
| 75 | 12.4254 | 46.4 | 14.3 | 14.4 | 4.698 |
| 100 | 12.4302 | 46.3 | 17.8 | 18.0 | 6.822 |
| 125 | 12.4364 | 46.1 | 20.7 | 21.0 | 8.819 |
| 150 | 12.4432 | 45.9 | 23.1 | 23.6 | 10.654 |
| 200 | 12.4587 | 45.5 | 26.8 | 27.5 | 13.789 |
| 250 | 12.4762 | 45.1 | 29.4 | 30.2 | 16.228 |
| 300 | 12.4953 | 44.7 | 31.1 | 32.1 | 18.078 |
| 350 | 12.5150 | 44.3 | 32.3 | 33.5 | 19.472 |
| 400 | 12.5354 | 43.9 | 33.1 | 34.5 | 20.531 |
| 450 | 12.5565 | 43.5 | 33.6 | 35.2 | 21.343 |
| 500 | 12.5778 | 43.2 | 33.9 | 35.8 | 21.977 |
| 600 | 12.6205 | 42.6 | 34.2 | 36.5 | 22.878 |
| 700 | 12.6636 | 42.0 | 34.0 | 37.0 | 23.473 |
| 800 | 12.7066 | 41.5 | 33.7 | 37.4 | 23.883 |
| 900 | 12.7494 | 41.1 | 33.2 | 37.6 | 24.178 |
| 1000 | 12.7914 | 40.8 | 32.6 | 37.8 | 24.396 |

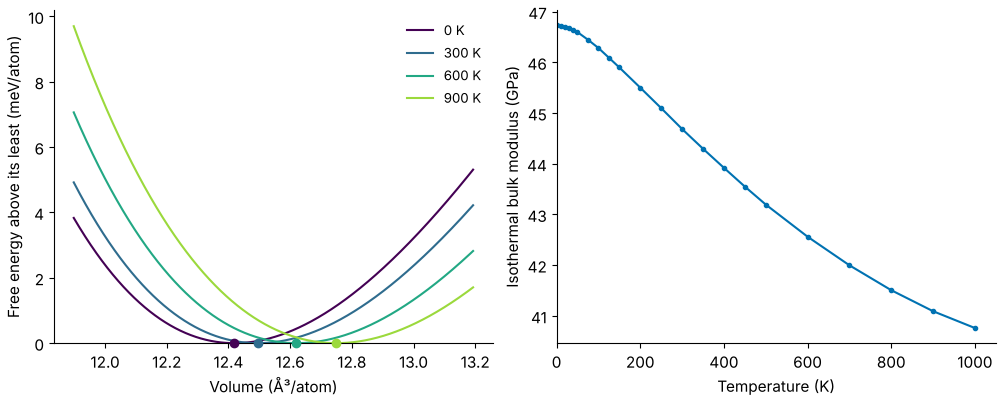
The fitted quasi-harmonic free energy of S5 against volume, each curve measured from its own lowest value, with a dot on each minimum that lies inside the range (left). The bulk modulus is the curvature at the minimum (right).

#### Error bars

The first-order calculation was repeated with a supercell of 1496 atoms, a mesh of 10×8×4 and strains of ±1.0%. Its lowest mode is 0.52 THz. At 300 K the two runs give the following.

| Run | α along a (10⁻⁶/K) | along b | along c | α volume | γ = αBV/Cv | Static B (GPa) | Cp (J/(K mol of atoms)) | Entropy (J/(K mol of atoms)) |
| --- | --- | --- | --- | --- | --- | --- | --- | --- |
| Main | 7.27 | 6.87 | 17.61 | 32.11 | 0.64 | 47.83 | 18.05 | 17.72 |
| Repeated | 7.25 | 6.78 | 17.71 | 32.11 | 0.64 | 47.88 | 18.05 | 17.72 |

The fit over volume was repeated without an outer volume.

| Fit | B (GPa) | α volume (10⁻⁶/K) |
| --- | --- | --- |
| All volumes | 44.68 | 31.11 |
| Without the smallest | 45.40 | 30.97 |
| Without the largest | 44.55 | 31.47 |

| Value | Source | Arithmetic | Change |
| --- | --- | --- | --- |
| Volume expansion, first order (10⁻⁶/K) | supercell, mesh and strain | 32.11 − 32.11 | 0.00 |
| Volume expansion, first order (10⁻⁶/K) | the two theories | 31.11 − 32.11 | −1.00 |
| Volume expansion, quasi-harmonic over volume (10⁻⁶/K) | the two theories | 32.11 − 31.11 | 1.00 |
| Volume expansion, quasi-harmonic over volume (10⁻⁶/K) | the fit's range | 31.47 − 31.11 | 0.36 |
| Grüneisen parameter, αBV/Cv | supercell, mesh and strain | 0.64 − 0.64 | 0.00 |
| Grüneisen parameter, αBV/Cv | the two theories | −1.00 × 0.0198, which is BV/Cv in 10⁶ K | −0.02 |
| Cp (J/(K mol of atoms)) | supercell, mesh and strain | 18.05 − 18.05 | 0.00 |
| Cp (J/(K mol of atoms)) | the expansion's bar | 2 × 1.00/32.11 × 0.11, which is Cp − Cv | 0.01 |
| Vibrational entropy (J/(K mol of atoms)) | supercell, mesh and strain | 17.72 − 17.72 | 0.00 |
| Static bulk modulus (GPa) | supercell, mesh and strain | 47.88 − 47.83 | 0.05 |
| Bulk modulus, quasi-harmonic over volume (GPa) | the fit's range | 45.40 − 44.68 | 0.72 |

A value's bar is the root of the sum of the squares of its changes, and at least one in the last place that is printed.

### The polymorph's values

| At 300 K | Value | Error bar | The bar covers |
| --- | --- | --- | --- |
| Volume expansion, first order (10⁻⁶/K) | 32.1 | ±1.0 | supercell, mesh and strain; the two theories |
| Volume expansion, quasi-harmonic over volume (10⁻⁶/K) | 31.1 | ±1.1 | the two theories; the fit's range |
| Grüneisen parameter, αBV/Cv | 0.64 | ±0.02 | supercell, mesh and strain; the two theories |
| Cp (J/(K mol of atoms)) | 18.05 | ±0.01 | supercell, mesh and strain; the expansion's bar |
| Vibrational entropy (J/(K mol of atoms)) | 17.72 | ±0.01 | supercell, mesh and strain |
| Static bulk modulus (GPa) | 47.8 | ±0.1 | supercell, mesh and strain |
| Bulk modulus, quasi-harmonic over volume (GPa) | 44.7 | ±0.7 | the fit's range |
| Cp (J/(g K)) | 0.531 | ±0.001 | supercell, mesh and strain; the expansion's bar |
| Debye temperature of the hot limit, from the mean square frequency (K) | 866 | not calculated | nothing |

The linear expansion of S5 at 300 K, to first order and in 10⁻⁶/K, is:

| Run | Along a | Along b | Along c | Least principal value | Middle | Greatest |
| --- | --- | --- | --- | --- | --- | --- |
| Main | 7.3 | 6.9 | 17.6 | 5.4 | 6.9 | 19.9 |
| Repeated with other settings | 7.3 | 6.8 | 17.7 | 5.3 | 6.8 | 20.1 |

No bar covers anharmonicity beyond the quasi-harmonic level or the functional's error. The potential has no spins, so magnetic order, its heat capacity and its coupling to the lattice are left out. No separate long-range electric term is added to the phonons, so the splitting of longitudinal from transverse optical modes is missing at Γ and rough near it. Values above room temperature assume that the phase survives.

## Inelastic neutron scattering of polymorph S5

The phonons here are calculated in the learned interatomic potential that was used for the structure search.

A neutron that creates a phonon loses that phonon's energy, so the scattering at each momentum transfer Q maps the spectrum. For one mode of angular frequency ω and eigenvector e, the strength is |Σ b·exp(−Q·U·Q/2)·(Q·e)/√m|²·(n + 1)·ħ/(2ω). Σ runs over the primitive cell's N atoms, b is the natural element's coherent scattering length in pymatgen's table, U the atom's mean square displacement, m its mass and n the mode's occupation. The dynamical matrix is taken at Q with the atoms' positions in its phases, so e already holds the phase factor through which the atoms interfere. S(Q, E) is the sum of the strengths in an energy bin, averaged over the directions of Q, and divided by N and by the bin's width. Modes under 0.1 THz are left out.

### Polymorph S5

The phonons are the learned potential's, from a supercell of 2882 atoms. In each of 40 shells of Q, 0.25 1/Å thick, 100 vectors were drawn at random. The table gives S(Q, E) in thousandths of fm² per meV and atom, averaged over ranges of Q in 1/Å. Empty rows are skipped. Below the optical modes the scattering comes from few of the vectors, and is the least sure. Warming fills the low modes, but its thermal factor also weakens every one-phonon line, so the warm spectrum can lie under the cold one at high energies.

| Energy (meV) | 20 K, Q 0 to 2 | 20 K, Q 2 to 4 | 20 K, Q 4 to 6 | 20 K, Q 6 to 8 | 20 K, Q 8 to 10 | 300 K, Q 2 to 10 |
| --- | --- | --- | --- | --- | --- | --- |
| 0.0 to 2.6 | 0.1 | 2.8 | 12.3 | 14.2 | 44.7 | 127.8 |
| 2.6 to 5.2 | 1.6 | 13.1 | 43.5 | 57.0 | 77.8 | 195.4 |
| 5.2 to 7.9 | 2.6 | 16.1 | 54.7 | 100.4 | 138.6 | 206.4 |
| 7.9 to 10.5 | 3.1 | 26.7 | 80.4 | 135.3 | 192.8 | 226.9 |
| 10.5 to 13.1 | 2.0 | 13.8 | 45.7 | 78.7 | 121.2 | 121.6 |
| 13.1 to 15.7 | 1.9 | 14.7 | 44.1 | 84.0 | 111.9 | 109.0 |
| 15.7 to 18.3 | 2.3 | 16.9 | 51.7 | 87.1 | 130.4 | 105.9 |
| 18.3 to 21.0 | 1.2 | 10.5 | 32.6 | 55.2 | 77.7 | 57.1 |
| 21.0 to 23.6 | 1.6 | 12.1 | 35.4 | 64.7 | 91.1 | 61.1 |
| 23.6 to 26.2 | 1.7 | 15.1 | 39.9 | 69.0 | 111.3 | 64.2 |
| 26.2 to 28.8 | 1.6 | 16.6 | 44.6 | 73.1 | 106.8 | 64.1 |
| 28.8 to 31.4 | 1.1 | 9.6 | 23.0 | 45.4 | 64.6 | 37.1 |
| 31.4 to 34.0 | 0.8 | 6.4 | 16.5 | 29.7 | 44.0 | 25.3 |
| 34.0 to 36.7 | 0.9 | 8.7 | 23.6 | 39.6 | 61.1 | 31.4 |
| 36.7 to 39.3 | 1.5 | 11.4 | 28.6 | 49.3 | 73.7 | 35.9 |
| 39.3 to 41.9 | 1.4 | 9.7 | 25.5 | 46.8 | 66.9 | 31.5 |
| 41.9 to 44.5 | 0.6 | 4.6 | 11.6 | 25.1 | 34.4 | 16.9 |
| 44.5 to 47.1 | 0.8 | 6.4 | 14.9 | 28.0 | 41.9 | 20.3 |
| 47.1 to 49.8 | 0.6 | 3.2 | 9.8 | 15.9 | 23.9 | 11.7 |
| 49.8 to 52.4 | 0.4 | 4.5 | 11.0 | 20.9 | 30.9 | 15.0 |
| 52.4 to 55.0 | 0.9 | 7.1 | 19.3 | 32.3 | 53.8 | 23.4 |
| 55.0 to 57.6 | 0.6 | 4.6 | 11.0 | 21.5 | 28.0 | 11.7 |
| 57.6 to 60.2 | 0.9 | 6.0 | 15.9 | 29.1 | 40.2 | 17.6 |
| 60.2 to 62.9 | 0.4 | 3.5 | 8.7 | 14.2 | 23.7 | 10.8 |
| 62.9 to 65.5 | 0.9 | 6.7 | 18.0 | 36.1 | 49.8 | 24.1 |
| 65.5 to 68.1 | 1.5 | 9.1 | 24.4 | 41.3 | 66.9 | 30.0 |
| 68.1 to 70.7 | 0.7 | 4.6 | 11.6 | 19.8 | 31.4 | 13.8 |
| 70.7 to 73.3 | 0.2 | 1.8 | 5.2 | 8.1 | 13.1 | 5.8 |
| 73.3 to 75.9 | 0.7 | 4.1 | 10.4 | 16.2 | 28.9 | 12.5 |
| 75.9 to 78.6 | 0.7 | 3.4 | 8.0 | 15.8 | 22.5 | 10.5 |
| 78.6 to 81.2 | 0.4 | 2.2 | 5.2 | 8.6 | 15.0 | 6.5 |
| 81.2 to 83.8 | 0.4 | 3.7 | 8.0 | 15.0 | 20.6 | 8.4 |
| 83.8 to 86.4 | 0.5 | 4.5 | 10.0 | 18.8 | 29.6 | 12.1 |
| 86.4 to 89.0 | 0.4 | 3.0 | 7.5 | 13.7 | 20.4 | 9.1 |
| 89.0 to 91.7 | 0.5 | 2.3 | 5.3 | 10.4 | 14.2 | 5.9 |
| 91.7 to 94.3 | 0.7 | 3.7 | 9.2 | 18.5 | 27.0 | 10.7 |
| 94.3 to 96.9 | 0.4 | 2.3 | 5.4 | 9.6 | 14.4 | 6.2 |
| 96.9 to 99.5 | 0.1 | 1.0 | 2.0 | 3.9 | 5.6 | 2.5 |
| 99.5 to 102.1 | 0.0 | 0.2 | 0.3 | 0.7 | 1.5 | 0.5 |
| 102.1 to 104.8 | 1.1 | 4.1 | 10.0 | 20.6 | 31.3 | 13.3 |
| 104.8 to 107.4 | 0.2 | 0.6 | 1.5 | 2.4 | 4.3 | 1.4 |
| 107.4 to 110.0 | 0.4 | 2.2 | 5.1 | 10.2 | 14.3 | 5.0 |
| 110.0 to 112.6 | 0.2 | 1.1 | 2.1 | 4.3 | 6.1 | 2.1 |
| 112.6 to 115.2 | 0.0 | 0.2 | 0.4 | 0.9 | 1.4 | 0.5 |

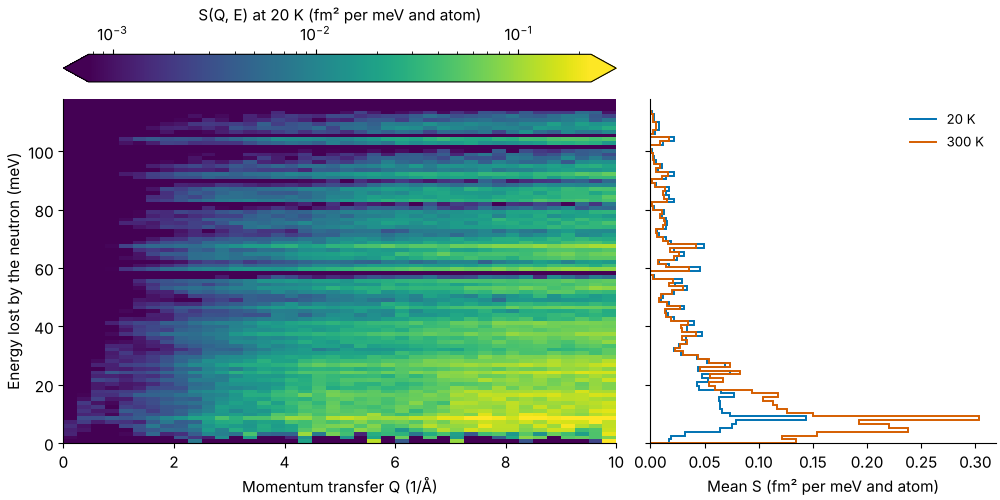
The coherent one-phonon scattering by a powder of S5 at 20 K (left, on a logarithmic scale), and its mean over Q from 2 to 10 1/Å at two temperatures (right). The speckle comes from sampling 100 vectors in each shell of Q.

These are the peaks of the mean spectrum at 20 K. A peak is a bin, 1.31 meV wide, that stands over three combined standard errors above the dip between it and any higher one. The search starts after the first bin that lies wholly above 0.1 THz, and at most the ten highest are listed.

| Energy (meV) | THz | S (fm² per meV and atom) | Standard error of S over ten batches of directions |
| --- | --- | --- | --- |
| 8.5 | 2.06 | 0.1438 | ±0.0051 |
| 16.4 | 3.96 | 0.0776 | ±0.0023 |
| 24.2 | 5.86 | 0.0738 | ±0.0022 |
| 26.8 | 6.49 | 0.0685 | ±0.0013 |
| 37.3 | 9.02 | 0.0473 | ±0.0011 |
| 41.2 | 9.97 | 0.0405 | ±0.0009 |
| 46.5 | 11.24 | 0.0310 | ±0.0006 |
| 53.0 | 12.82 | 0.0336 | ±0.0007 |
| 59.6 | 14.41 | 0.0456 | ±0.0009 |
| 67.4 | 16.31 | 0.0492 | ±0.0005 |

### Limits

The bars cover the sampling alone. Incoherent scattering, absorption, scattering by several phonons and the modes' widths are left out, as is which Q and E an instrument can reach. No separate long-range electric term is added to the phonons, so the splitting of longitudinal from transverse optical modes is missing at Γ and rough near it. The potential has no spins, and magnetic scattering is left out.

## Powder patterns and thermal motion of polymorph S5

DFT here is VASP in r²SCAN+rVV10.

The phonons here are calculated in the learned interatomic potential that was used for the structure search.

A powder pattern is how a laboratory would recognise the phase. The lines' places follow from the cell by Bragg's law, λ = 2d sin θ, and their strengths from the structure factor F = Σ f·exp(−2π² g·U·g)·exp(2πi g·r), summed over the atoms. Here g is the reciprocal vector of length 1/d, r an atom's place, U its tensor of mean square displacements, and f its scattering strength. For X-rays f starts at the atomic number and falls with sin θ/λ, and for neutrons it's a fixed length, which doesn't grow with the atomic number. Both come from standard tables for neutral, natural atoms. The wavelength is set to λ = 1.5406 Å (copper Kα₁) throughout.

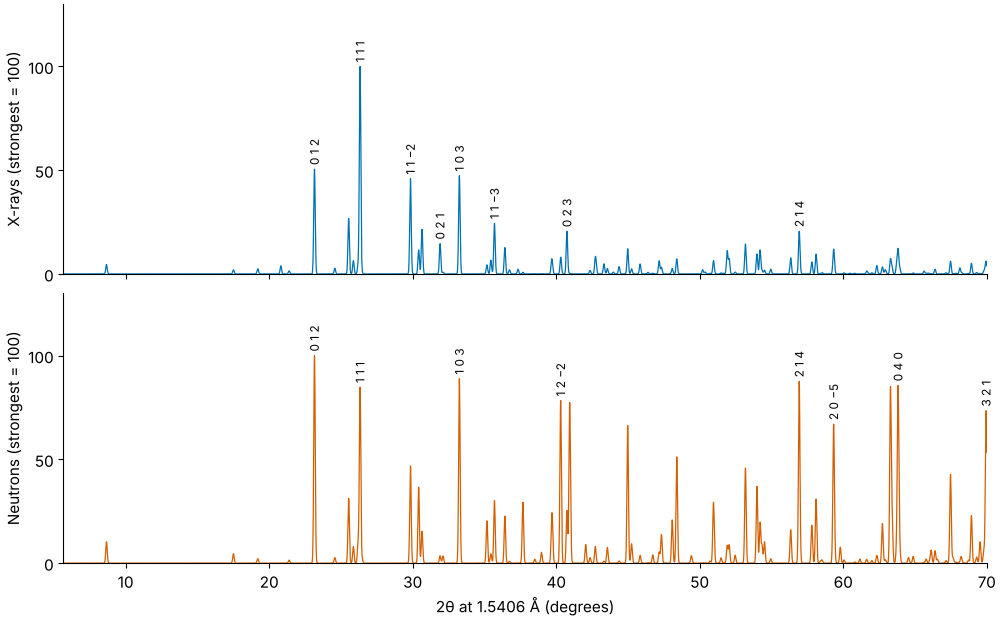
The calculated powder pattern of S5, for X-rays (top) and neutrons (bottom). Lines are given a full width of 0.12°, and some strong peaks are labelled, in the conventional cell of S5, by the reflection that adds the most at their top.

### Polymorph S5

DFT's static cell, in P2_1/m, has a = 4.603, b = 5.810 and c = 10.139 Å, with α = 90.0°, β = 92.1° and γ = 90.0°. The thermal strain comes from the learned potential's phonons in twelve strained cells. To first order it is the elastic compliance times Σ E·γ/V, where E is a mode's energy with its zero-point part, γ its Grüneisen tensor and V the volume. At 300 K that gives 0.39%, 0.34% and 0.65% along a, b and c. The cell then has a = 4.621, b = 5.830 and c = 10.205 Å, with α = 90.0°, β = 92.0° and γ = 90.0°, which is 1.4% larger in volume. The fractional coordinates are left as DFT's.

#### Thermal motion

An atom of mass m has U = Σ E·e·e*/(m·ω²), averaged over the mesh's wave vectors and summed over the branches, where E is a mode's energy with its zero-point part and e the atom's part of its eigenvector. These come from the learned potential's harmonic phonons, on a mesh of 12×10×6. A finite mesh misses a little of the longest waves' motion. At 300 K the distinct sites have the following, in Å², with B = 8π²U for the mean.

| Element and Wyckoff letter | x | y | z | Least U | Middle | Greatest | Mean U | B |
| --- | --- | --- | --- | --- | --- | --- | --- | --- |
| O f | 0.6966 | 0.4797 | 0.8519 | 0.0047 | 0.0071 | 0.0105 | 0.0075 | 0.59 |
| O e | 0.2328 | 0.2500 | 0.9154 | 0.0048 | 0.0049 | 0.0132 | 0.0077 | 0.60 |
| O e | 0.8643 | 0.2500 | 0.1021 | 0.0049 | 0.0060 | 0.0069 | 0.0059 | 0.47 |
| O f | 0.1147 | 0.9634 | 0.6499 | 0.0067 | 0.0116 | 0.0153 | 0.0112 | 0.88 |
| O e | 0.3921 | 0.2500 | 0.4116 | 0.0061 | 0.0105 | 0.0457 | 0.0208 | 1.64 |
| Cr a | 0.0000 | 0.5000 | 0.0000 | 0.0035 | 0.0049 | 0.0061 | 0.0049 | 0.38 |
| Cr e | 0.8730 | 0.7500 | 0.7470 | 0.0051 | 0.0056 | 0.0063 | 0.0057 | 0.45 |
| Se e | 0.5108 | 0.7500 | 0.2059 | 0.0043 | 0.0048 | 0.0053 | 0.0048 | 0.38 |
| Se e | 0.7502 | 0.2500 | 0.4515 | 0.0053 | 0.0066 | 0.0139 | 0.0086 | 0.68 |

| T (K) | Mean U of O | Mean U of Cr | Mean U of Se |
| --- | --- | --- | --- |
| 0 | 0.0034 | 0.0015 | 0.0014 |
| 100 | 0.0048 | 0.0023 | 0.0026 |
| 200 | 0.0074 | 0.0037 | 0.0046 |
| 300 | 0.0102 | 0.0053 | 0.0067 |
| 400 | 0.0132 | 0.0069 | 0.0089 |
| 600 | 0.0193 | 0.0102 | 0.0132 |
| 900 | 0.0287 | 0.0151 | 0.0197 |

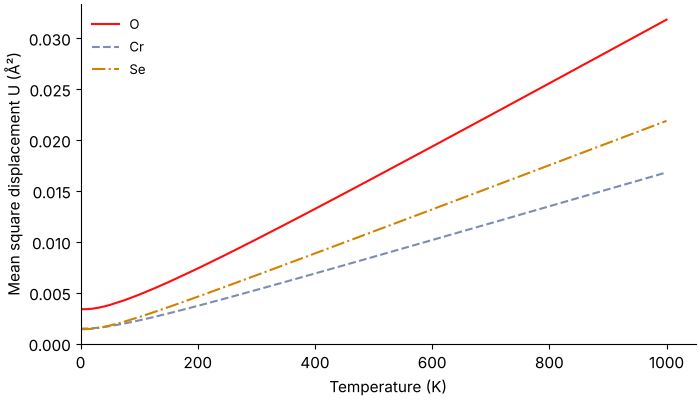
The harmonic mean square displacement along one direction in S5, averaged over directions and over each element's atoms. What remains at 0 K is zero-point motion.

#### The strongest X-ray line, worked through

For 1 1 1, d = 3.3818 Å, so 2θ = 26.33° and sin θ/λ = 0.1479 per Å. Each element's sum is over its atoms in the calculated cell of 22, and holds their phases and thermal factors.

| Element | f (electrons) | Sum, real part | Imaginary part |
| --- | --- | --- | --- |
| O | 6.51 | −0.071 | 0.000 |
| Cr | 20.09 | −1.356 | 0.000 |
| Se | 29.27 | −3.823 | 0.000 |

Adding f times each sum gives |F| = 139.6 electrons. The line's strength is |F|² times the number of equivalent reflections, 4, times the Lorentz and polarisation factor (1 + cos²2θ)/(sin²θ·cos θ) = 35.7. Neutrons have the same form without the factor 1 + cos²2θ.

#### Lines

From 2θ = 3.1° to 70°, 112 distinct reflections reach 1% of the strongest for X-rays or for neutrons. Reflections that overlap are listed apart.

| h k l | d (Å) | 2θ (°) | Equivalents | X-ray F (electrons) | X-ray strength (strongest = 100) | Neutron F (fm) | Neutron strength (strongest = 100) |
| --- | --- | --- | --- | --- | --- | --- | --- |
| 0 0 1 | 10.1983 | 8.66 | 2 | 13.5 | 4.5 | 5.9 | 10.3 |
| 0 1 1 | 5.0611 | 17.51 | 4 | 12.9 | 2.0 | 5.6 | 4.5 |
| 1 0 0 | 4.6181 | 19.20 | 2 | 22.6 | 2.5 | 6.0 | 2.2 |
| 1 0 −1 | 4.2644 | 20.81 | 2 | 30.5 | 3.9 | 0.3 | 0.0 |
| 1 0 1 | 4.1517 | 21.39 | 2 | 19.3 | 1.5 | 5.4 | 1.5 |
| 0 1 2 | 3.8381 | 23.16 | 4 | 86.7 | 50.5 | 34.4 | 100.0 |
| 1 1 0 | 3.6199 | 24.57 | 4 | 21.5 | 2.8 | 5.9 | 2.7 |
| 1 0 −2 | 3.4853 | 25.54 | 2 | 98.8 | 26.7 | 29.9 | 31.2 |
| 1 1 −1 | 3.4418 | 25.87 | 4 | 34.6 | 6.4 | 10.8 | 8.0 |
| 0 0 3 | 3.3994 | 26.19 | 2 | 39.7 | 4.1 | 16.7 | 9.3 |
| 1 1 1 | 3.3818 | 26.33 | 4 | 139.6 | 100.0 | 35.8 | 84.6 |
| 1 0 2 | 3.3639 | 26.48 | 2 | 14.9 | 0.6 | 7.3 | 1.8 |
| 1 1 −2 | 2.9914 | 29.84 | 4 | 108.0 | 45.9 | 30.0 | 46.8 |
| 0 1 3 | 2.9366 | 30.41 | 4 | 55.3 | 11.5 | 27.0 | 36.6 |
| 0 2 0 | 2.9148 | 30.65 | 2 | 100.5 | 18.8 | 22.0 | 12.0 |
| 1 1 2 | 2.9136 | 30.66 | 4 | 27.5 | 2.8 | 8.3 | 3.4 |
| 0 2 1 | 2.8026 | 31.91 | 4 | 65.5 | 14.6 | 8.8 | 3.5 |
| 1 0 −3 | 2.7855 | 32.11 | 2 | 22.2 | 0.8 | 12.2 | 3.4 |
| 1 0 3 | 2.6923 | 33.25 | 2 | 174.4 | 47.4 | 64.6 | 88.9 |
| 0 0 4 | 2.5496 | 35.17 | 2 | 56.3 | 4.4 | 32.6 | 20.4 |
| 0 2 2 | 2.5305 | 35.44 | 4 | 49.5 | 6.6 | 10.8 | 4.4 |
| 1 1 −3 | 2.5133 | 35.70 | 4 | 95.6 | 24.4 | 28.4 | 30.2 |
| 1 2 0 | 2.4649 | 36.42 | 4 | 70.6 | 12.7 | 25.1 | 22.6 |
| 1 1 3 | 2.4442 | 36.74 | 4 | 28.0 | 2.0 | 5.0 | 0.9 |
| 1 2 −1 | 2.4064 | 37.34 | 4 | 30.7 | 2.3 | 1.8 | 0.1 |
| 1 2 1 | 2.3856 | 37.68 | 4 | 18.5 | 0.8 | 29.5 | 29.4 |
| 0 1 4 | 2.3359 | 38.51 | 4 | 6.2 | 0.1 | 7.5 | 1.8 |
| 2 0 0 | 2.3091 | 38.97 | 2 | 10.6 | 0.1 | 18.1 | 5.2 |
| 2 0 −1 | 2.2695 | 39.68 | 2 | 76.4 | 6.2 | 32.4 | 16.2 |
| 1 0 −4 | 2.2664 | 39.74 | 2 | 43.6 | 2.0 | 28.0 | 12.1 |
| 1 2 −2 | 2.2359 | 40.30 | 4 | 38.1 | 3.0 | 45.2 | 61.2 |
| 2 0 1 | 2.2350 | 40.32 | 2 | 71.7 | 5.2 | 34.8 | 18.1 |
| 0 2 3 | 2.2128 | 40.74 | 4 | 101.6 | 20.5 | 29.3 | 25.3 |
| 1 2 2 | 2.2029 | 40.94 | 4 | 11.1 | 0.2 | 50.8 | 75.2 |
| 1 0 4 | 2.1991 | 41.01 | 2 | 10.0 | 0.1 | 20.1 | 5.8 |
| 2 1 0 | 2.1468 | 42.05 | 4 | 6.6 | 0.1 | 17.9 | 8.9 |
| 2 0 −2 | 2.1322 | 42.36 | 2 | 43.1 | 1.7 | 13.9 | 2.6 |
| 2 1 −1 | 2.1149 | 42.72 | 4 | 59.2 | 6.3 | 17.0 | 7.8 |
| 1 1 −4 | 2.1124 | 42.77 | 4 | 42.9 | 3.3 | 4.4 | 0.5 |
| 2 1 1 | 2.0869 | 43.32 | 4 | 53.1 | 4.9 | 6.1 | 1.0 |
| 2 0 2 | 2.0759 | 43.56 | 2 | 54.9 | 2.6 | 24.1 | 7.6 |
| 0 0 5 | 2.0397 | 44.38 | 2 | 65.3 | 3.5 | 9.1 | 1.0 |
| 1 2 −3 | 2.0138 | 44.98 | 4 | 87.3 | 12.2 | 51.8 | 66.3 |
| 2 1 −2 | 2.0024 | 45.25 | 4 | 40.1 | 2.5 | 19.6 | 9.3 |
| 1 2 3 | 1.9777 | 45.85 | 4 | 56.2 | 4.8 | 12.5 | 3.7 |
| 2 0 −3 | 1.9425 | 46.73 | 2 | 22.8 | 0.4 | 18.5 | 4.0 |
| 0 1 5 | 1.9252 | 47.17 | 4 | 66.5 | 6.3 | 15.3 | 5.3 |
| 0 2 4 | 1.9190 | 47.33 | 4 | 47.4 | 3.2 | 24.7 | 13.7 |
| 1 0 −5 | 1.8908 | 48.08 | 2 | 62.4 | 2.7 | 43.5 | 20.8 |
| 2 0 3 | 1.8792 | 48.40 | 2 | 103.9 | 7.3 | 68.6 | 51.3 |
| 2 1 −3 | 1.8429 | 49.41 | 4 | 1.5 | 0.0 | 12.7 | 3.4 |
| 0 3 2 | 1.8158 | 50.20 | 4 | 40.5 | 2.0 | 2.7 | 0.1 |
| 1 3 0 | 1.7911 | 50.94 | 4 | 0.3 | 0.0 | 17.0 | 5.8 |
| 2 2 −1 | 1.7907 | 50.96 | 4 | 71.1 | 6.1 | 32.9 | 21.6 |
| 1 2 −4 | 1.7892 | 51.00 | 4 | 19.6 | 0.5 | 9.9 | 2.0 |
| 2 1 3 | 1.7886 | 51.02 | 4 | 8.5 | 0.1 | 9.4 | 1.7 |
| 2 2 1 | 1.7736 | 51.48 | 4 | 20.8 | 0.5 | 11.4 | 2.6 |
| 1 3 1 | 1.7600 | 51.91 | 4 | 97.9 | 11.0 | 20.8 | 8.4 |
| 1 1 5 | 1.7561 | 52.03 | 4 | 30.0 | 1.0 | 5.8 | 0.6 |
| 1 2 4 | 1.7555 | 52.05 | 4 | 73.4 | 6.2 | 20.5 | 8.1 |
| 2 0 −4 | 1.7426 | 52.47 | 2 | 39.9 | 0.9 | 20.1 | 3.8 |
| 2 2 −2 | 1.7209 | 53.18 | 4 | 115.0 | 14.4 | 49.6 | 45.8 |
| 1 3 −2 | 1.6972 | 53.98 | 4 | 95.8 | 9.7 | 45.2 | 37.1 |
| 2 2 2 | 1.6909 | 54.20 | 4 | 105.1 | 11.5 | 32.9 | 19.5 |
| 0 3 3 | 1.6870 | 54.34 | 4 | 40.5 | 1.7 | 21.7 | 8.4 |
| 1 3 2 | 1.6826 | 54.49 | 4 | 21.5 | 0.5 | 9.9 | 1.8 |
| 2 0 4 | 1.6819 | 54.51 | 2 | 51.1 | 1.3 | 31.1 | 8.7 |
| 2 1 −4 | 1.6696 | 54.95 | 4 | 47.6 | 2.3 | 10.6 | 2.0 |
| 0 1 6 | 1.6318 | 56.34 | 4 | 90.0 | 7.8 | 30.8 | 16.1 |
| 2 2 −3 | 1.6164 | 56.92 | 4 | 86.7 | 7.0 | 46.6 | 36.3 |
| 2 1 4 | 1.6160 | 56.94 | 4 | 120.8 | 13.6 | 55.9 | 52.2 |
| 1 3 −3 | 1.5937 | 57.81 | 4 | 80.1 | 5.8 | 33.5 | 18.3 |
| 1 2 −5 | 1.5863 | 58.10 | 4 | 103.6 | 9.6 | 43.7 | 30.9 |
| 1 2 5 | 1.5570 | 59.31 | 4 | 62.4 | 3.3 | 33.5 | 17.6 |
| 2 0 −5 | 1.5564 | 59.33 | 2 | 129.5 | 7.1 | 74.5 | 43.4 |
| 1 1 −6 | 1.5553 | 59.37 | 4 | 56.4 | 2.7 | 26.7 | 11.1 |
| 0 3 4 | 1.5455 | 59.79 | 4 | 12.7 | 0.1 | 22.2 | 7.7 |
| 3 0 0 | 1.5394 | 60.05 | 2 | 36.0 | 0.5 | 14.1 | 1.5 |
| 3 0 1 | 1.5142 | 61.16 | 2 | 5.8 | 0.0 | 16.4 | 2.0 |
| 2 1 −5 | 1.5038 | 61.63 | 4 | 39.5 | 1.2 | 11.2 | 1.8 |
| 2 2 −4 | 1.4957 | 62.00 | 4 | 27.3 | 0.6 | 9.0 | 1.2 |
| 3 1 0 | 1.4884 | 62.34 | 4 | 62.9 | 3.0 | 13.9 | 2.8 |
| 3 1 −1 | 1.4801 | 62.73 | 4 | 66.9 | 3.4 | 36.4 | 19.1 |
| 2 3 −1 | 1.4761 | 62.91 | 4 | 45.3 | 1.5 | 9.2 | 1.2 |
| 0 2 6 | 1.4683 | 63.29 | 4 | 95.6 | 6.7 | 75.8 | 81.7 |
| 2 3 1 | 1.4664 | 63.38 | 4 | 61.6 | 2.8 | 30.7 | 13.4 |
| 3 1 1 | 1.4656 | 63.42 | 4 | 31.8 | 0.7 | 28.1 | 11.2 |
| 3 0 2 | 1.4594 | 63.72 | 2 | 107.5 | 4.2 | 32.2 | 7.3 |
| 0 4 0 | 1.4574 | 63.81 | 2 | 171.2 | 10.6 | 105.1 | 77.7 |
| 2 2 4 | 1.4568 | 63.84 | 4 | 25.3 | 0.5 | 14.0 | 2.8 |
| 1 3 4 | 1.4562 | 63.87 | 4 | 37.1 | 1.0 | 24.4 | 8.4 |
| 2 1 5 | 1.4548 | 63.94 | 4 | 56.7 | 2.3 | 18.8 | 5.0 |
| 0 4 1 | 1.4427 | 64.54 | 4 | 10.2 | 0.1 | 13.5 | 2.5 |
| 2 3 −2 | 1.4362 | 64.87 | 4 | 27.8 | 0.5 | 15.4 | 3.2 |
| 3 0 −3 | 1.4215 | 65.63 | 2 | 63.8 | 1.4 | 7.8 | 0.4 |
| 2 3 2 | 1.4186 | 65.77 | 4 | 24.1 | 0.4 | 12.0 | 2.0 |
| 0 1 7 | 1.4134 | 66.05 | 4 | 12.1 | 0.1 | 10.8 | 1.6 |
| 1 2 −6 | 1.4119 | 66.13 | 4 | 0.3 | 0.0 | 20.9 | 5.8 |
| 0 3 5 | 1.4069 | 66.39 | 4 | 58.1 | 2.2 | 21.2 | 5.9 |
| 1 0 −7 | 1.4038 | 66.56 | 2 | 0.5 | 0.0 | 16.7 | 1.9 |
| 2 0 −6 | 1.3927 | 67.16 | 2 | 42.6 | 0.6 | 13.9 | 1.3 |
| 1 2 6 | 1.3870 | 67.47 | 4 | 98.0 | 6.2 | 57.4 | 42.8 |
| 3 0 3 | 1.3839 | 67.64 | 2 | 16.0 | 0.1 | 20.7 | 2.8 |
| 1 0 7 | 1.3754 | 68.12 | 2 | 94.5 | 2.8 | 0.1 | 0.0 |
| 2 3 −3 | 1.3738 | 68.21 | 4 | 14.6 | 0.1 | 14.2 | 2.6 |
| 1 1 −7 | 1.3648 | 68.72 | 4 | 19.9 | 0.2 | 10.9 | 1.5 |
| 3 2 0 | 1.3612 | 68.93 | 4 | 91.7 | 5.2 | 42.6 | 23.0 |
| 1 3 −5 | 1.3552 | 69.28 | 4 | 24.6 | 0.4 | 11.6 | 1.7 |
| 2 3 3 | 1.3509 | 69.53 | 4 | 18.5 | 0.2 | 28.7 | 10.3 |
| 3 1 3 | 1.3465 | 69.79 | 4 | 40.3 | 1.0 | 20.0 | 5.0 |
| 1 4 −2 | 1.3446 | 69.90 | 4 | 61.9 | 2.3 | 24.2 | 7.3 |
| 3 2 1 | 1.3437 | 69.96 | 4 | 87.7 | 4.6 | 74.6 | 69.0 |

### Limits

Texture, absorption, anomalous scattering and diffuse scattering are left out. The neutron pattern is the nuclei's alone, with no magnetic lines. No separate long-range electric term is added to the phonons, so the splitting of longitudinal from transverse optical modes is missing at Γ and rough near it.

## Local structure and the atoms' vibrations of polymorph S5

The phonons here are calculated in the learned interatomic potential that was used for the structure search.

Total scattering and X-ray absorption fine structure see distances between atoms, blurred by vibration. Neighbours tend to move together, so the blur is less than their separate motions would give. For two atoms joined by the unit vector d, the mean square relative displacement is σ² = d·U₁·d + d·U₂·d − 2⟨(d·u₁)(d·u₂)⟩, where U is an atom's own mean square displacement and the last term is summed over all the phonons with their phases.

### Polymorph S5

The phonons are the learned potential's, from a supercell of 2882 atoms and a mesh of 12×10×6 wave vectors. Distances are those of its static structure, with no thermal expansion.

#### Near contacts

Each row is a set of contacts that symmetry makes equal, in the first shell of its two elements. Two elements are listed if their shortest distance is within 1.25 times the larger of their nearest-neighbour distances. A shell ends at the widest gap in their distances that begins within 1.35 times the shortest. σ² is in Å². The last column is the share of the two atoms' separate motion at 300 K that their moving together removes.

| Pair | Length (Å) | In the primitive cell | σ² at 20 K | σ² at 100 K | σ² at 200 K | σ² at 300 K | σ² at 450 K | σ² at 600 K | Correlation |
| --- | --- | --- | --- | --- | --- | --- | --- | --- | --- |
| Cr–O | 1.899 | 4 | 0.0024 | 0.0024 | 0.0025 | 0.0027 | 0.0033 | 0.0040 | 72% |
| Cr–O | 1.915 | 2 | 0.0025 | 0.0025 | 0.0026 | 0.0030 | 0.0037 | 0.0045 | 77% |
| Cr–O | 1.953 | 4 | 0.0027 | 0.0028 | 0.0029 | 0.0034 | 0.0043 | 0.0053 | 73% |
| Cr–O | 1.978 | 2 | 0.0026 | 0.0027 | 0.0030 | 0.0036 | 0.0046 | 0.0057 | 74% |
| Cr–O | 2.017 | 4 | 0.0029 | 0.0030 | 0.0033 | 0.0040 | 0.0052 | 0.0065 | 69% |
| Cr–O | 2.017 | 4 | 0.0028 | 0.0029 | 0.0032 | 0.0038 | 0.0050 | 0.0062 | 59% |
| Cr–O | 2.081 | 4 | 0.0031 | 0.0032 | 0.0038 | 0.0047 | 0.0062 | 0.0079 | 58% |
| Se–O | 1.672 | 2 | 0.0015 | 0.0015 | 0.0016 | 0.0016 | 0.0018 | 0.0021 | 86% |
| Se–O | 1.714 | 4 | 0.0018 | 0.0018 | 0.0018 | 0.0019 | 0.0022 | 0.0026 | 81% |
| Se–O | 1.719 | 2 | 0.0018 | 0.0018 | 0.0018 | 0.0019 | 0.0022 | 0.0026 | 81% |
| Se–O | 1.726 | 4 | 0.0018 | 0.0018 | 0.0019 | 0.0020 | 0.0023 | 0.0028 | 91% |

Where a shell is narrow, a measurement sees its thermal σ² and the static variance of its lengths added together. By kind, and split at any gap of over 0.2 Å, these are:

| Pair | Contacts in the primitive cell | Mean length (Å) | Static variance (Å²) | Thermal σ² at 20 K (Å²) | At 300 K | Range of lengths (Å) | Range of σ² at 300 K |
| --- | --- | --- | --- | --- | --- | --- | --- |
| Cr–O | 24 | 1.986 | 0.0037 | 0.0027 | 0.0036 | 1.899 to 2.081 | 0.0027 to 0.0047 |
| Se–O | 12 | 1.712 | 0.0003 | 0.0017 | 0.0019 | 1.672 to 1.726 | 0.0016 to 0.0020 |

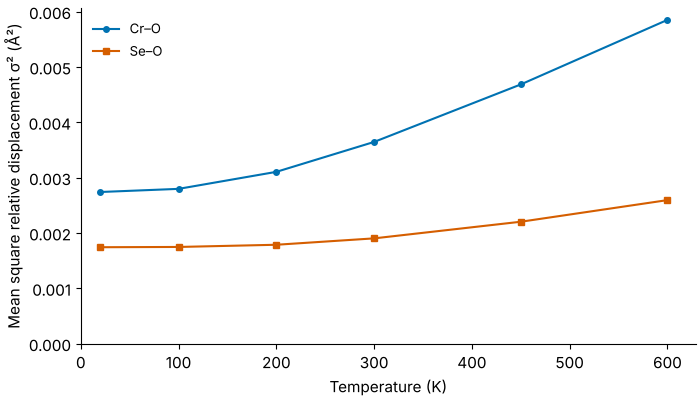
The mean σ² of each kind of near contact in S5. A stiff bond has a small value that rises slowly.

#### Pair distribution

Every pair within 13.5 Å adds a Gaussian of variance σ² at its distance. With ρᵢⱼ(r) the pairs of two elements per Å and per atom, each counted from both of its atoms, ρ the atoms per Å³ and w an element's weight, G(r) = Σ wᵢ·wⱼ·ρᵢⱼ(r)/(⟨w⟩²·r) − 4πr·ρ. Here ρ = 1/12.330. For X-rays w is taken as the atomic number, and for neutrons it is the natural element's scattering length in pymatgen's table. At 300 K, in 1/Å²:

| r (Å) | X-rays | neutrons |
| --- | --- | --- |
| 1.20 | −1.22 | −1.22 |
| 1.30 | −1.32 | −1.32 |
| 1.40 | −1.43 | −1.43 |
| 1.50 | −1.53 | −1.53 |
| 1.60 | −1.22 | −1.12 |
| 1.70 | 4.03 | 5.38 |
| 1.80 | −0.53 | −0.36 |
| 1.90 | 0.99 | 0.40 |
| 2.00 | 1.61 | 0.88 |
| 2.10 | −0.56 | −0.88 |
| 2.20 | −2.05 | −2.09 |
| 2.30 | −2.34 | −2.33 |
| 2.40 | −2.36 | −2.10 |
| 2.50 | −2.13 | −1.00 |
| 2.60 | −1.39 | 0.80 |
| 2.70 | 0.23 | 1.07 |
| 2.80 | −1.11 | 0.65 |
| 2.90 | 0.25 | 1.29 |
| 3.00 | 0.36 | 0.79 |
| 3.10 | −1.52 | −0.24 |
| 3.20 | −2.23 | −0.81 |
| 3.30 | −0.93 | −0.80 |
| 3.40 | 5.16 | 0.97 |
| 3.50 | 3.05 | 0.94 |
| 3.60 | 0.09 | 0.01 |
| 3.70 | 0.28 | −0.47 |
| 3.80 | 1.07 | −0.15 |
| 3.90 | 1.55 | 0.47 |
| 4.00 | 1.49 | 0.72 |
| 4.10 | 0.35 | −0.51 |
| 4.20 | −0.34 | −0.59 |
| 4.30 | −0.46 | 0.01 |
| 4.40 | −1.23 | −0.61 |
| 4.50 | 0.01 | 0.04 |
| 4.60 | 1.57 | 1.08 |
| 4.70 | 0.06 | 0.43 |
| 4.80 | −1.25 | −0.21 |
| 4.90 | −0.72 | 0.07 |
| 5.00 | 0.77 | 0.69 |
| 5.10 | 0.34 | 0.83 |
| 5.20 | −0.17 | 1.04 |
| 5.30 | 1.54 | 1.39 |
| 5.40 | 0.47 | −0.24 |
| 5.50 | −2.14 | −1.76 |
| 5.60 | −2.43 | −1.47 |
| 5.70 | −0.54 | −0.33 |
| 5.80 | 2.03 | 0.82 |
| 5.90 | 1.75 | 0.70 |
| 6.00 | 0.03 | 0.12 |
| 6.10 | −1.78 | −0.78 |
| 6.20 | −2.26 | −1.22 |
| 6.30 | −1.86 | −1.24 |
| 6.40 | −1.43 | −1.36 |
| 6.50 | −0.83 | −1.10 |
| 6.60 | 0.26 | −0.16 |
| 6.70 | 2.19 | 1.29 |
| 6.80 | 3.32 | 2.32 |
| 6.90 | 1.94 | 1.78 |
| 7.00 | −0.12 | 0.33 |
| 7.10 | −1.23 | −0.96 |
| 7.20 | −1.64 | −1.58 |
| 7.30 | −0.63 | −1.02 |
| 7.40 | 0.73 | 0.11 |
| 7.50 | −0.02 | 0.06 |
| 7.60 | 0.13 | 0.30 |
| 7.70 | 0.30 | 0.90 |
| 7.80 | 0.59 | 1.40 |
| 7.90 | 1.28 | 1.00 |
| 8.00 | −0.06 | −0.50 |

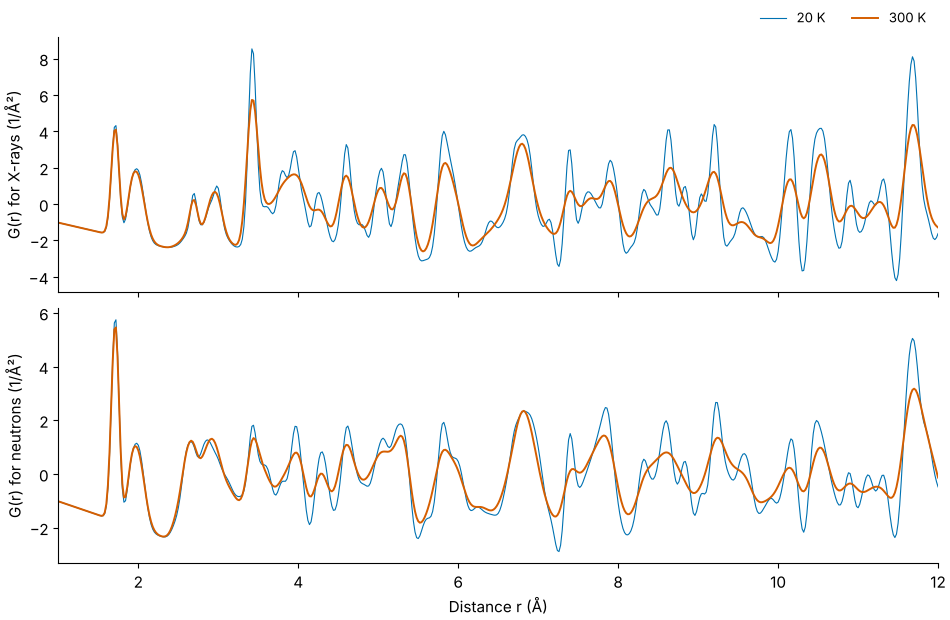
The reduced pair distribution function of S5 at 20 and 300 K, weighted for X-rays and for neutrons. The peaks' widths come from harmonic vibration alone, with no instrument's blur.

#### Kinetic energies and isotopes

An atom's kinetic energy K is half of its share of every mode's energy, and its mean force constant is its mass times its mean square angular frequency. K exceeds the classical 3kT/2 by an amount that, when hot, goes as the force constant over the mass, so among one element's sites the stiffest draws the heavy isotopes most. Modes too soft to count elsewhere are given their classical energy here. For a nominal isotope one unit heavier than the element's mean mass m, whether or not it has one, ln β = (K/kT − 3/2)/(m + 1), to first order in the mass. For the first site below at 300 K that is (56.499/25.852 − 1.5)/(16.00 + 1) = 40.32×10⁻³. Between two phases at equilibrium the difference of their 1000 ln β is the vibrational part of the fractionation, per thousand. In the heaviest elements the nucleus's size matters more.

| Element | Atoms | Nearest neighbour (Å) | K at 20 K (meV) | K at 300 K | K at 600 K | Force constant (N/m) | 1000 ln β at 300 K | At 600 K |
| --- | --- | --- | --- | --- | --- | --- | --- | --- |
| O | 4 | 1.714 | 44.425 | 56.499 | 87.376 | 260 | 40.32 | 11.17 |
| O | 2 | 1.719 | 44.561 | 56.797 | 87.560 | 265 | 41.00 | 11.38 |
| O | 2 | 1.899 | 48.017 | 57.880 | 87.960 | 273 | 43.47 | 11.84 |
| O | 4 | 1.726 | 42.958 | 55.678 | 86.852 | 245 | 38.46 | 10.58 |
| O | 2 | 1.672 | 40.465 | 55.888 | 87.339 | 263 | 38.93 | 11.13 |
| Cr | 2 | 1.899 | 29.225 | 47.178 | 82.009 | 375 | 6.13 | 1.63 |
| Cr | 2 | 1.915 | 29.020 | 47.120 | 81.962 | 371 | 6.09 | 1.61 |
| Se | 2 | 1.714 | 25.152 | 46.142 | 81.559 | 518 | 3.56 | 0.97 |
| Se | 2 | 1.672 | 24.133 | 46.523 | 81.831 | 557 | 3.75 | 1.03 |

### Limits

The motion is harmonic, so the peaks are symmetric. These values have no error bar of their own. The potential has no spins, so magnetic order, its heat capacity and its coupling to the lattice are left out. No separate long-range electric term is added to the phonons, so the splitting of longitudinal from transverse optical modes is missing at Γ and rough near it.

## Optical properties of Cr2Se2O7 in polymorph S5

It is one ordered structure, in space group P21/m.

#### Set-up

The cell has 22 atoms, and these vectors in Å, which fix the axes x, y and z and all fractional coordinates: a₁ = (4.6033, 0.0000, -0.0044); a₂ = (0.0000, 5.8096, 0.0000); a₃ = (-0.3678, 0.0000, 10.1320). The ground state is that of r²SCAN+rVV10 in VASP, at 600 eV on a 5×4×3 mesh, with 164 valence electrons. A Hubbard U − J of 2.2 eV on the d shell of Cr is added, as calculated in VASP for this composition, chosen within the range tried to match HSE06's moment, and the structure is kept as it was relaxed, without a U and with the relaxation's own spins. The spins are in the lowest collinear order that was found for a cell of 22 atoms, with all parallel.

```
       N       E                     dE             d eps       ncg     rms          rms(c)
DAV:   1     0.396214087284E+04    0.39621E+04   -0.77604E+04 11744   0.209E+03
DAV:   2     0.584064843414E+03   -0.33781E+04   -0.32376E+04 14648   0.112E+03
DAV:   3    -0.163810105579E+03   -0.74787E+03   -0.69058E+03 19144   0.558E+02
DAV:   4    -0.301482195269E+03   -0.13767E+03   -0.12927E+03 20472   0.305E+02
DAV:   5    -0.320622519538E+03   -0.19140E+02   -0.18216E+02 20056   0.936E+01
DAV:   6    -0.323936420031E+03   -0.33139E+01   -0.31193E+01 20472   0.395E+01    0.495E+01
DAV:   7    -0.232982953977E+03    0.90953E+02   -0.86560E+01 19080   0.112E+02    0.250E+01
DAV:   8    -0.231756676185E+03    0.12263E+01   -0.30617E+01 19840   0.470E+01    0.193E+01
DAV:   9    -0.232278566499E+03   -0.52189E+00   -0.49484E+00 20696   0.173E+01    0.141E+01
DAV:  10    -0.232723361761E+03   -0.44480E+00   -0.37174E+00 19744   0.174E+01    0.493E+00
DAV:  11    -0.232899901964E+03   -0.17654E+00   -0.82217E-01 19528   0.757E+00    0.199E+00
DAV:  12    -0.232873908793E+03    0.25993E-01   -0.14258E-01 20456   0.350E+00    0.103E+00
DAV:  13    -0.232877015279E+03   -0.31065E-02   -0.50898E-02 19808   0.215E+00    0.417E-01
DAV:  14    -0.232876752031E+03    0.26325E-03   -0.10850E-02 19600   0.154E+00    0.223E-01
DAV:  15    -0.232877025558E+03   -0.27353E-03   -0.33574E-03 19896   0.512E-01    0.106E-01
DAV:  16    -0.232877167086E+03   -0.14153E-03   -0.50938E-04 20216   0.287E-01    0.424E-02
DAV:  17    -0.232877220499E+03   -0.53413E-04   -0.13785E-04 16184   0.121E-01    0.275E-02
DAV:  18    -0.232877220776E+03   -0.27702E-06   -0.36050E-05 11680   0.656E-02
   1 F= -.23287722E+03 E0= -.23287722E+03  d E =-.130301E-22  mag=    12.0000
```

Its density was then held while many empty bands were found on other meshes. ε₂ is the sum of the squared dipoles of all the vertical transitions at each energy, integrated by tetrahedra, and ε₁ follows from it by the Kramers–Kronig relation. This treats electrons and holes as independent, so it has no excitons, no local fields and no transitions that need a phonon. These are the optical run's main settings.

```
ENCUT = 600
NBANDS = 178
ISMEAR = -5
SIGMA = 0.03
ISPIN = 2
LDAU = True
LDAUL = -1 2 -1
LDAUU = 0.0 2.2 0.0
METAGGA = R2SCAN
LUSE_VDW = True
BPARAM = 11.95
CPARAM = 0.0093
ICHARG = 11
LOPTICS = True
OMEGAMAX = 120
NEDOS = 12001
CSHIFT = 1e-06
```

#### Convergence

On the 4×4×2 mesh VASP's real part begins with the static tensor:

```
  frequency dependent      REAL DIELECTRIC FUNCTION (independent particle, no local field effects) density-density
     E(ev)        X           Y           Z          XY          YZ          ZX
    0.000000    4.563710    4.554061    4.138453    0.000000    0.000000   -0.109771
```

On the 6×5×3 mesh VASP's real part begins with the static tensor:

```
  frequency dependent      REAL DIELECTRIC FUNCTION (independent particle, no local field effects) density-density
     E(ev)        X           Y           Z          XY          YZ          ZX
    0.000000    4.584301    4.571367    4.157015    0.000000    0.000000   -0.108213
```

| Mesh | Distinct points | Bands | Complete to (eV) | Least direct gap (eV) | ε₁(0) along x | Along y | Along z | Mean |
| --- | --- | --- | --- | --- | --- | --- | --- | --- |
| 4×4×2 | 18 | 184 | 26.63 | 2.280 | 4.564 | 4.554 | 4.138 | 4.419 |
| 6×5×3 | 30 | 192 | 28.01 | 2.280 | 4.584 | 4.571 | 4.157 | 4.438 |

A run is complete up to its top band's lowest level, measured from the valence top. VASP rounds the number of bands up to suit its processors, so two meshes can have unlike numbers. The finer mesh is the one used from here on. As a check, the static limit was also summed directly from the dipoles at the mesh's points, as ε = 1 + (8π e²/V) Σ w r²/ΔE, where r² is the squared dipole as a mean over x, y and z, with e² = 14.400 eV Å, V = 270.95 Å³ and w each point's weight with its spins. That gives 4.435, against 4.438 from VASP. Up to 24 eV, where both runs are complete, this sum is 4.318 on the coarser mesh and 4.318 on the finer. The table shows how this sum and the oscillator strengths build up with the transitions' energy.

| Up to (eV) | ε₁(0) so far | Electrons' worth of strength |
| --- | --- | --- |
| 3 | 1.010 | 0.01 |
| 4 | 1.121 | 0.31 |
| 5 | 1.427 | 1.58 |
| 6 | 1.919 | 4.53 |
| 7 | 2.455 | 8.98 |
| 8 | 2.859 | 13.40 |
| 9 | 3.144 | 17.42 |
| 10 | 3.344 | 20.96 |
| 12 | 3.608 | 27.13 |
| 14 | 3.791 | 33.23 |
| 16 | 3.950 | 40.27 |
| 18 | 4.091 | 48.21 |
| 20 | 4.198 | 55.80 |
| 22 | 4.269 | 61.94 |
| 24 | 4.318 | 66.97 |
| 26 | 4.352 | 71.11 |
| 28 | 4.377 | 74.70 |
| 30 | 4.394 | 77.49 |
| all | 4.435 | 92.55 |

A complete set of bands would give about the cell's 164 electrons, so 71 are missing, all in transitions above 28.01 eV. One electron's strength at the energy ΔE adds (4π e² ħ²/mV)/ΔE² = 5.09 eV²/ΔE² to the static permittivity. So the permittivity here is too low, by at most 71 × 5.09/28.01² = 0.46, and by less as far as those transitions lie higher.

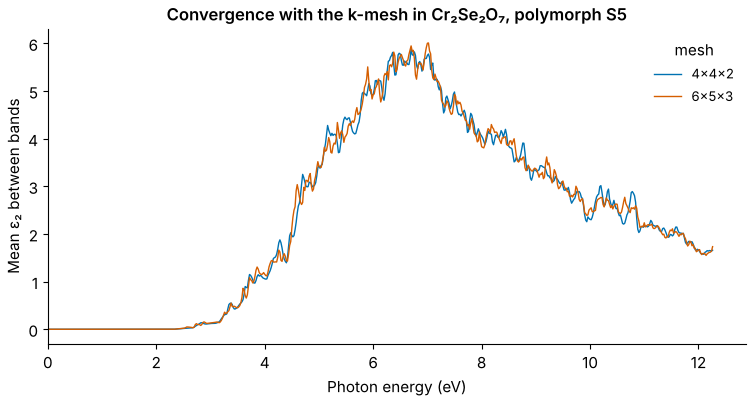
The mean ε₂ of transitions between bands on each k-mesh, as calculated, with no shift and no further smoothing.

#### The gap

The band edges were sought on the finer mesh and in a further run at the held density, at Γ and at the points where the band edges lay without a U. These are VASP's levels in eV round the gap, where the edges and the least direct gap lie.

```
 spin component 1
 k-point     1 :       0.0000    0.0000    0.0000
  band No.  band energies     occupation
     87       3.5737      1.00000
     88       4.1889      1.00000
     89       6.4684      0.00000
     90       6.8505      0.00000
```

So r²SCAN+rVV10+U has the valence top at Γ, spin 1 and the conduction bottom at Γ, spin 1, and its gap is 6.4684 − 4.1889 = 2.279 eV. The least direct gap is 2.280 eV, at Γ, spin 1.

A semilocal functional tends to make gaps too narrow, so the levels were calculated again in the hybrid HSE06, with no U. A gap needs fewer k-points than a spectrum does. It was run at 500 eV on a 3×3×2 mesh, with the points where the band edges lay without a U added at no weight where the mesh lacks them. r²SCAN+U was run first with the same settings and no rVV10, to give the starting orbitals and a gap to compare with.

```
 spin component 1
 k-point     1 :       0.0000    0.0000    0.0000
  band No.  band energies     occupation
     87       3.5795      1.00000
     88       4.1946      1.00000
     89       6.4798      0.00000
     90       6.8656      0.00000
 k-point     2 :       0.3333    0.0000    0.0000
  band No.  band energies     occupation
     87       3.5582      1.00000
     88       4.0678      1.00000
     89       6.9282      0.00000
     90       7.0300      0.00000
 k-point     3 :       0.0000    0.3333    0.0000
  band No.  band energies     occupation
     87       3.8151      1.00000
     88       4.1006      1.00000
     89       6.5772      0.00000
     90       6.8409      0.00000
 k-point     4 :       0.3333    0.3333    0.0000
  band No.  band energies     occupation
     87       3.8129      1.00000
     88       4.0313      1.00000
     89       6.8863      0.00000
     90       7.1286      0.00000
 k-point     5 :       0.0000    0.0000    0.5000
  band No.  band energies     occupation
     87       3.7061      1.00000
     88       4.1173      1.00000
     89       6.4926      0.00000
     90       6.9895      0.00000
 k-point     6 :       0.3333    0.0000    0.5000
  band No.  band energies     occupation
     87       3.6111      1.00000
     88       4.0631      1.00000
     89       6.9122      0.00000
     90       6.9997      0.00000
 k-point     7 :       0.0000    0.3333    0.5000
  band No.  band energies     occupation
     87       3.8278      1.00000
     88       4.0605      1.00000
     89       6.5492      0.00000
     90       6.8173      0.00000
 k-point     8 :       0.3333    0.3333    0.5000
  band No.  band energies     occupation
     87       3.8157      1.00000
     88       4.0219      1.00000
     89       6.8768      0.00000
     90       7.1089      0.00000
 spin component 2
 k-point     1 :       0.0000    0.0000    0.0000
  band No.  band energies     occupation
     75       2.8121      1.00000
     76       3.1599      1.00000
     77       7.2450      0.00000
     78       7.2989      0.00000
 k-point     2 :       0.3333    0.0000    0.0000
  band No.  band energies     occupation
     75       2.7208      1.00000
     76       2.7258      1.00000
     77       7.1712      0.00000
     78       7.3066      0.00000
 k-point     3 :       0.0000    0.3333    0.0000
  band No.  band energies     occupation
     75       2.8473      1.00000
     76       3.1058      1.00000
     77       7.3307      0.00000
     78       7.4275      0.00000
 k-point     4 :       0.3333    0.3333    0.0000
  band No.  band energies     occupation
     75       2.6899      1.00000
     76       2.8647      1.00000
     77       7.3452      0.00000
     78       7.5487      0.00000
 k-point     5 :       0.0000    0.0000    0.5000
  band No.  band energies     occupation
     75       2.5581      1.00000
     76       3.3282      1.00000
     77       7.3286      0.00000
     78       7.4391      0.00000
 k-point     6 :       0.3333    0.0000    0.5000
  band No.  band energies     occupation
     75       2.6356      1.00000
     76       2.9065      1.00000
     77       6.9645      0.00000
     78       7.2853      0.00000
 k-point     7 :       0.0000    0.3333    0.5000
  band No.  band energies     occupation
     75       2.6754      1.00000
     76       3.0915      1.00000
     77       7.2840      0.00000
     78       7.3618      0.00000
 k-point     8 :       0.3333    0.3333    0.5000
  band No.  band energies     occupation
     75       2.7231      1.00000
     76       2.8879      1.00000
     77       7.2837      0.00000
     78       7.5303      0.00000
```

Its gap is 6.4798 − 4.1946 = 2.285 eV, and its least direct gap among these few points 2.285 eV. The hybrid then took these settings and cycles.

```
ENCUT = 500
NBANDS = 102
ISPIN = 2
GGA = PE
LHFCALC = True
HFSCREEN = 0.20787
PRECFOCK = Fast
```

```
       N       E                     dE             d eps       ncg     rms          rms(c)
DAV:   1    -0.203990039166E+03   -0.20399E+03   -0.27424E+00  5036   0.178E+01    0.133E+00
DAV:   2    -0.204036004772E+03   -0.45966E-01   -0.32233E-01  6238   0.563E+00    0.109E+00
DAV:   3    -0.204032237676E+03    0.37671E-02   -0.39552E-02  6134   0.159E+00    0.803E-01
DAV:   4    -0.204029375479E+03    0.28622E-02   -0.92182E-03  5042   0.866E-01    0.576E-01
DAV:   5    -0.204027947543E+03    0.14279E-02   -0.31333E-03  3732   0.553E-01    0.430E-01
DAV:   6    -0.204027298884E+03    0.64866E-03   -0.19379E-03  3152   0.456E-01    0.318E-01
DAV:   7    -0.204027046952E+03    0.25193E-03   -0.12301E-03  2674   0.426E-01    0.236E-01
DAV:   8    -0.204026948098E+03    0.98855E-04   -0.72120E-04  2330   0.419E-01
   1 F= -.20402695E+03 E0= -.20402695E+03  d E =-.314430E-24  mag=    12.0000
```

These are its levels at every point that was run.

```
 spin component 1
 k-point     1 :       0.0000    0.0000    0.0000
  band No.  band energies     occupation
     87       2.9416      1.00000
     88       3.5624      1.00000
     89       6.7487      0.00000
     90       7.1875      0.00000
 k-point     2 :       0.3333    0.0000    0.0000
  band No.  band energies     occupation
     87       2.8991      1.00000
     88       3.3989      1.00000
     89       7.2446      0.00000
     90       7.3535      0.00000
 k-point     3 :       0.0000    0.3333    0.0000
  band No.  band energies     occupation
     87       3.1775      1.00000
     88       3.4613      1.00000
     89       6.8559      0.00000
     90       7.1459      0.00000
 k-point     4 :       0.3333    0.3333    0.0000
  band No.  band energies     occupation
     87       3.1705      1.00000
     88       3.3737      1.00000
     89       7.1925      0.00000
     90       7.4503      0.00000
 k-point     5 :       0.0000    0.0000    0.5000
  band No.  band energies     occupation
     87       3.1185      1.00000
     88       3.4565      1.00000
     89       6.7620      0.00000
     90       7.3185      0.00000
 k-point     6 :       0.3333    0.0000    0.5000
  band No.  band energies     occupation
     87       2.9761      1.00000
     88       3.3971      1.00000
     89       7.2313      0.00000
     90       7.3206      0.00000
 k-point     7 :       0.0000    0.3333    0.5000
  band No.  band energies     occupation
     87       3.1908      1.00000
     88       3.4073      1.00000
     89       6.8283      0.00000
     90       7.1243      0.00000
 k-point     8 :       0.3333    0.3333    0.5000
  band No.  band energies     occupation
     87       3.1781      1.00000
     88       3.3646      1.00000
     89       7.1825      0.00000
     90       7.4351      0.00000
 spin component 2
 k-point     1 :       0.0000    0.0000    0.0000
  band No.  band energies     occupation
     75       2.0906      1.00000
     76       2.5012      1.00000
     77       7.5713      0.00000
     78       7.5996      0.00000
 k-point     2 :       0.3333    0.0000    0.0000
  band No.  band energies     occupation
     75       1.8827      1.00000
     76       2.0636      1.00000
     77       7.4237      0.00000
     78       7.5493      0.00000
 k-point     3 :       0.0000    0.3333    0.0000
  band No.  band energies     occupation
     75       2.1627      1.00000
     76       2.4392      1.00000
     77       7.6763      0.00000
     78       7.7449      0.00000
 k-point     4 :       0.3333    0.3333    0.0000
  band No.  band energies     occupation
     75       1.9604      1.00000
     76       2.1546      1.00000
     77       7.6557      0.00000
     78       7.8447      0.00000
 k-point     5 :       0.0000    0.0000    0.5000
  band No.  band energies     occupation
     75       1.7922      1.00000
     76       2.6768      1.00000
     77       7.6720      0.00000
     78       7.6784      0.00000
 k-point     6 :       0.3333    0.0000    0.5000
  band No.  band energies     occupation
     75       1.7851      1.00000
     76       2.2263      1.00000
     77       7.2696      0.00000
     78       7.4819      0.00000
 k-point     7 :       0.0000    0.3333    0.5000
  band No.  band energies     occupation
     75       1.9734      1.00000
     76       2.4270      1.00000
     77       7.6487      0.00000
     78       7.6736      0.00000
 k-point     8 :       0.3333    0.3333    0.5000
  band No.  band energies     occupation
     75       2.0104      1.00000
     76       2.2011      1.00000
     77       7.5978      0.00000
     78       7.8163      0.00000
```

The valence top lies at Γ in spin 1 and the conduction bottom at Γ in spin 1, so the gap is 6.7487 − 3.5624 = 3.186 eV. Among these points the least direct gap is 3.186 eV, at Γ. At the same settings the hybrid thus changes the gap by +0.901 eV. Those settings, with no rVV10, a lower cutoff and fewer points, take the gap from r²SCAN+rVV10+U's 2.279 to 2.285 eV, which no error bar here covers. Against the gap of the spectrum's own bands, HSE06's lies 3.1863 − 2.2795 = 0.9068 eV higher. Moving all their empty levels up by that puts their least direct gap at 2.280 + 0.907 = 3.19 eV.

These are the gaps within each spin, from the levels of those two runs.

| Spin | r²SCAN+U (eV) | HSE06 (eV) | Change |
| --- | --- | --- | --- |
| 1 | 2.285 | 3.186 | +0.901 |
| 2 | 3.636 | 4.593 | +0.957 |

For an error bar both were run again on a 2×2×1 mesh. First r²SCAN+U, then HSE06:

```
 spin component 1
 k-point     1 :       0.0000    0.0000    0.0000
  band No.  band energies     occupation
     87       3.5801      1.00000
     88       4.1950      1.00000
     89       6.4788      0.00000
     90       6.8657      0.00000
```

```
 spin component 1
 k-point     1 :       0.0000    0.0000    0.0000
  band No.  band energies     occupation
     87       2.9405      1.00000
     88       3.5584      1.00000
     89       6.7512      0.00000
     90       7.1927      0.00000
```

Here the gaps are 6.4788 − 4.1950 = 2.284 eV and 6.7512 − 3.5584 = 3.193 eV, so the hybrid's change is +0.909 eV. HSE06's gaps on the two meshes differ by |3.1863 − 3.1928| = 0.0065 eV.

Heavy atoms' orbitals make up part of the band edges, so r²SCAN+U was also run with spinors and spin–orbit coupling, self-consistently on a 3×2×1 mesh with the points where the band edges lay without a U added, and with the spins along z. These are the edges without the coupling, and then with it, where each level holds one electron.

```
 spin component 1
 k-point     1 :       0.0000    0.0000    0.0000
  band No.  band energies     occupation
     87       3.5799      1.00000
     88       4.1958      1.00000
     89       6.4801      0.00000
     90       6.8662      0.00000
```

```
 k-point     1 :       0.0000    0.0000    0.0000
  band No.  band energies     occupation
    161       3.3175      1.00000
    162       3.5043      1.00000
    163       3.5819      1.00000
    164       4.1942      1.00000
    165       6.4738      0.00000
    166       6.8618      0.00000
    167       7.2167      0.00000
    168       7.3176      0.00000
```

The gap goes from 6.4801 − 4.1958 = 2.284 eV to 6.4738 − 4.1942 = 2.280 eV, a change of -0.005 eV. Added to HSE06's gap, that gives 3.18 eV. The spectrum below leaves the coupling out.

#### Which transitions are allowed

A transition's oscillator strength along an axis is f = ΔE |r|² / (ħ²/2m), with r the dipole between its two states, read from VASP's file WAVEDER. It is added up over degenerate levels, for one spin. ħ²/2m is 3.810 eV Å². Here and below, physical constants are CODATA's. V1 is the highest filled band and C1 the lowest empty one. Here a transition counts as allowed if f reaches 0.05 along some axis, as forbidden if it stays under 0.001, and as weak in between. These are the lowest at the points of the further run, among those from at most the 11 highest filled bands to at most the 7 lowest empty ones, with r²SCAN+rVV10+U's own energies.

At Γ:

| ΔE (eV) | Spin | From | To | r² along x, y, z (Å²) | f along x | f along y | f along z | Kind |
| --- | --- | --- | --- | --- | --- | --- | --- | --- |
| 2.279 | 1 | V1 (Cr d 50% and O p 44%) | C1 (Cr d 67% and Se p 16%) | 0.0000, 0.0000, 0.0000 | 0.0000 | 0.0000 | 0.0000 | forbidden |
| 2.662 | 1 | V1 (Cr d 50% and O p 44%) | C2 (Cr d 62%, Se p 16% and O p 11%) | 0.0000, 0.0000, 0.0000 | 0.0000 | 0.0000 | 0.0000 | forbidden |
| 2.895 | 1 | V2 (Cr d 57% and O p 41%) | C1 (Cr d 67% and Se p 16%) | 0.0748, 0.0000, 0.0164 | 0.0568 | 0.0000 | 0.0125 | allowed |
| 2.971 | 1 | V3 (Cr d 56% and O p 38%) | C1 (Cr d 67% and Se p 16%) | 0.0000, 0.1023, 0.0000 | 0.0000 | 0.0798 | 0.0000 | allowed |
| 3.164 | 1 | V4 (O p 52% and Cr d 35%) | C1 (Cr d 67% and Se p 16%) | 0.0000, 0.0000, 0.0000 | 0.0000 | 0.0000 | 0.0000 | forbidden |
| 3.277 | 1 | V2 (Cr d 57% and O p 41%) | C2 (Cr d 62%, Se p 16% and O p 11%) | 0.0000, 0.0003, 0.0000 | 0.0000 | 0.0002 | 0.0000 | forbidden |
| 3.316 | 1 | V5 (Cr d 73% and O p 25%) | C1 (Cr d 67% and Se p 16%) | 0.0000, 0.0000, 0.0000 | 0.0000 | 0.0000 | 0.0000 | forbidden |
| 3.347 | 1 | V6 (Cr d 69% and O p 27%) | C1 (Cr d 67% and Se p 16%) | 0.0000, 0.0000, 0.0000 | 0.0000 | 0.0000 | 0.0000 | forbidden |
| 3.353 | 1 | V3 (Cr d 56% and O p 38%) | C2 (Cr d 62%, Se p 16% and O p 11%) | 0.0315, 0.0000, 0.0102 | 0.0277 | 0.0000 | 0.0089 | weak |
| 3.507 | 1 | V1 (Cr d 50% and O p 44%) | C3 (Cr d 67% and O p 20%) | 0.0000, 0.0000, 0.0000 | 0.0000 | 0.0000 | 0.0000 | forbidden |
| 3.525 | 1 | V1 (Cr d 50% and O p 44%) | C4 (Cr d 70% and O p 16%) | 0.0000, 0.0255, 0.0000 | 0.0000 | 0.0236 | 0.0000 | weak |
| 3.528 | 1 | V7 (Cr d 70% and O p 27%) | C1 (Cr d 67% and Se p 16%) | 0.0000, 0.0000, 0.0000 | 0.0000 | 0.0000 | 0.0000 | forbidden |

The lowest transition, at Γ, goes from Cr d 50% and O p 44% to Cr d 67% and Se p 16%. It is forbidden. The lowest allowed one at the points listed lies 0.616 eV higher, at Γ.

#### The spectrum

These are rows of VASP's imaginary part, every 0.1 eV and then every 0.5, on the 6×5×3 mesh, from just under the gap, before any shift.

```
  frequency dependent IMAGINARY DIELECTRIC FUNCTION (independent particle, no local field effects) density-density
     E(ev)      X         Y         Z        XY        YZ        ZX
    2.000000    0.000000    0.000000    0.000000    0.000000    0.000000    0.000000
    2.100000    0.000000    0.000000    0.000000    0.000000    0.000000    0.000000
    2.200000    0.000000    0.000000    0.000000    0.000000    0.000000    0.000000
    2.300000    0.000322    0.000182    0.000160    0.000000    0.000000    0.000218
    2.400000    0.015486    0.007681    0.004954    0.000000    0.000000    0.007937
    2.500000    0.038577    0.015933    0.008268    0.000000    0.000000    0.015071
    2.600000    0.090861    0.034051    0.014182    0.000000    0.000000    0.027743
    2.700000    0.046791    0.042973    0.021421    0.000000    0.000000    0.019445
    2.800000    0.149897    0.092417    0.061821    0.000000    0.000000    0.041858
    2.900000    0.139698    0.198460    0.068173    0.000000    0.000000    0.035921
    3.000000    0.130020    0.169673    0.084620    0.000000    0.000000    0.027145
    3.100000    0.148038    0.112583    0.188933    0.000000    0.000000    0.015098
    3.200000    0.188258    0.220603    0.149299    0.000000    0.000000    0.025271
    3.300000    0.386360    0.293842    0.329912    0.000000    0.000000    0.029957
    3.400000    0.430013    0.486492    0.467262    0.000000    0.000000    0.095255
    3.500000    0.393880    0.557737    0.386199    0.000000    0.000000    0.089645
    3.600000    0.750366    1.006544    0.955038    0.000000    0.000000    0.162722
    3.700000    0.574549    1.248507    0.886497    0.000000    0.000000    0.104718
    3.800000    0.728269    1.246635    0.991611    0.000000    0.000000    0.101916
    3.900000    0.872561    1.407983    1.296243    0.000000    0.000000    0.321406
    4.000000    0.926662    1.237523    1.294828    0.000000    0.000000    0.250457
    4.100000    1.431665    1.052462    1.555465    0.000000    0.000000   -0.008583
    4.200000    1.669634    1.119771    1.527582    0.000000    0.000000   -0.288726
    4.300000    1.616455    1.308497    1.407069    0.000000    0.000000   -0.187807
    4.400000    1.841701    0.949230    1.477594    0.000000    0.000000   -0.006961
    4.500000    2.871970    1.449534    2.053828    0.000000    0.000000   -0.019244
    4.600000    4.246623    1.845698    2.655036    0.000000    0.000000    0.219425
    4.700000    3.392810    2.121633    2.502911    0.000000    0.000000   -0.224267
    4.800000    3.952026    2.538714    2.831850    0.000000    0.000000    0.679870
    4.900000    3.594446    2.644522    2.460003    0.000000    0.000000    0.481343
    5.000000    4.503169    3.040773    2.656586    0.000000    0.000000    0.076600
    5.100000    4.362778    4.179415    3.220954    0.000000    0.000000   -0.240078
    5.200000    4.016778    4.981875    2.819523    0.000000    0.000000   -0.123499
    5.300000    4.409704    4.022884    3.220156    0.000000    0.000000    0.110721
    5.400000    4.505858    4.198533    3.440781    0.000000    0.000000   -0.247246
    5.500000    4.625535    4.160581    3.358064    0.000000    0.000000   -0.118356
    5.600000    4.659675    4.860374    3.617242    0.000000    0.000000    0.016341
    5.700000    5.618278    4.570685    3.870398    0.000000    0.000000   -0.556557
    5.800000    5.403585    5.210000    3.637454    0.000000    0.000000   -0.518848
    5.900000    6.310056    5.819955    4.684473    0.000000    0.000000   -0.738614
    6.000000    5.436887    5.116485    4.193193    0.000000    0.000000   -0.650484
    6.100000    5.345700    6.353587    4.296563    0.000000    0.000000   -0.378722
    6.200000    5.908703    5.988107    3.980699    0.000000    0.000000   -0.042440
    6.300000    6.351559    6.383739    4.079796    0.000000    0.000000   -0.530318
    6.400000    6.448911    6.425328    4.556875    0.000000    0.000000   -0.468400
    6.500000    6.108718    6.548206    4.550941    0.000000    0.000000   -0.359882
    6.600000    6.044228    6.124197    4.339512    0.000000    0.000000    0.055834
    6.700000    6.337694    6.761678    4.886336    0.000000    0.000000   -0.278244
    6.800000    5.307794    5.992367    4.315632    0.000000    0.000000   -0.258115
    6.900000    5.711029    6.325552    4.593253    0.000000    0.000000   -0.427936
    7.000000    6.339988    6.702803    5.037980    0.000000    0.000000   -0.414017
    7.100000    5.348383    5.947066    4.630710    0.000000    0.000000    0.083218
    7.200000    5.503002    5.576368    4.575859    0.000000    0.000000    0.187714
    7.300000    4.732744    5.330783    4.089132    0.000000    0.000000    0.235948
    7.400000    4.768318    4.941429    4.116306    0.000000    0.000000    0.034225
    7.500000    5.177781    5.655345    4.027790    0.000000    0.000000   -0.048790
    7.600000    4.737543    5.604591    3.941450    0.000000    0.000000   -0.132980
    7.700000    4.403293    5.071715    3.746330    0.000000    0.000000   -0.164730
    7.800000    4.118838    5.165582    3.727562    0.000000    0.000000   -0.171260
    7.900000    3.876352    4.591387    3.691202    0.000000    0.000000   -0.221838
    8.000000    3.585319    4.388867    3.480344    0.000000    0.000000   -0.320377
    8.100000    4.101746    4.513368    3.738929    0.000000    0.000000   -0.421503
    8.200000    4.316168    4.563946    3.808980    0.000000    0.000000   -0.499092
    8.300000    3.825596    4.887564    3.532791    0.000000    0.000000   -0.462073
    8.400000    3.903301    4.752334    3.357653    0.000000    0.000000   -0.529159
    8.500000    3.636290    4.713811    3.156870    0.000000    0.000000   -0.632898
    8.600000    3.611815    4.986895    3.455224    0.000000    0.000000   -0.603367
    8.700000    3.341544    4.443592    2.791038    0.000000    0.000000   -0.476963
    8.800000    3.405288    4.092069    2.663023    0.000000    0.000000   -0.694556
    8.900000    3.371129    4.048379    2.635221    0.000000    0.000000   -0.673525
    9.000000    3.315693    4.041249    2.635344    0.000000    0.000000   -0.650715
    9.100000    3.273057    3.767925    2.667645    0.000000    0.000000   -0.726443
    9.200000    4.207591    3.931031    2.809250    0.000000    0.000000   -1.100693
    9.300000    3.176336    3.383706    2.632735    0.000000    0.000000   -0.695052
    9.400000    3.105018    3.218857    2.718203    0.000000    0.000000   -0.938087
    9.500000    3.224752    3.269205    2.849818    0.000000    0.000000   -0.884454
    9.600000    3.213971    2.969912    2.577925    0.000000    0.000000   -0.629159
    9.700000    3.028128    2.861990    2.679331    0.000000    0.000000   -0.460186
    9.800000    2.694708    2.661359    2.794166    0.000000    0.000000   -0.416367
    9.900000    2.523654    2.243764    2.568818    0.000000    0.000000   -0.434913
   10.000000    2.666220    2.183916    2.677439    0.000000    0.000000   -0.373334
   10.100000    2.474998    2.273932    2.689346    0.000000    0.000000   -0.208358
   10.200000    2.991788    2.377599    2.913447    0.000000    0.000000   -0.577369
   10.300000    2.770914    2.239270    3.247020    0.000000    0.000000   -0.968190
   10.400000    2.277961    2.671676    3.041292    0.000000    0.000000   -0.455122
   10.500000    2.659713    1.924764    3.359625    0.000000    0.000000   -0.181660
   10.600000    2.772788    1.793323    3.101827    0.000000    0.000000    0.110439
   10.700000    2.512247    2.256362    2.881799    0.000000    0.000000   -0.185603
   10.800000    2.591205    2.229811    2.897686    0.000000    0.000000   -0.464404
   10.900000    2.409229    1.895864    2.603259    0.000000    0.000000    0.394668
   11.000000    2.088635    1.985482    2.843386    0.000000    0.000000    0.020120
   11.100000    1.780145    1.907719    2.890977    0.000000    0.000000   -0.004624
   11.200000    1.744553    1.915951    2.720454    0.000000    0.000000   -0.123798
   11.300000    1.740862    1.941019    2.508499    0.000000    0.000000   -0.249635
   11.400000    1.810836    1.690141    2.266600    0.000000    0.000000   -0.095157
   11.500000    2.041134    1.661740    2.464056    0.000000    0.000000   -0.014750
   11.600000    2.102840    1.563383    2.451959    0.000000    0.000000    0.071378
   11.700000    1.960308    1.626623    2.432097    0.000000    0.000000    0.079653
   11.800000    1.735211    1.507793    1.972461    0.000000    0.000000    0.162423
   11.900000    1.797615    1.951153    1.733400    0.000000    0.000000    0.141583
   12.000000    1.649959    1.657882    1.691453    0.000000    0.000000    0.128390
   12.100000    1.499585    1.661371    1.609953    0.000000    0.000000    0.127744
   12.200000    1.541177    1.561272    1.764644    0.000000    0.000000    0.161876
   12.500000    1.706849    1.620658    2.171356    0.000000    0.000000    0.160183
   13.000000    1.776110    1.853395    1.979003    0.000000    0.000000   -0.058419
   13.500000    1.852967    2.187121    1.825552    0.000000    0.000000   -0.175807
   14.000000    2.212301    2.079446    1.814746    0.000000    0.000000   -0.343825
   14.500000    2.133857    1.904122    1.705586    0.000000    0.000000   -0.011283
   15.000000    1.872957    1.714896    1.943488    0.000000    0.000000    0.271153
   15.500000    1.763396    1.925383    1.912054    0.000000    0.000000    0.079230
   16.000000    1.661954    2.189758    1.978700    0.000000    0.000000   -0.092930
   16.500000    1.557175    1.952124    1.891022    0.000000    0.000000   -0.002644
   17.000000    1.893608    2.143888    1.908856    0.000000    0.000000    0.054982
   17.500000    1.693776    1.869483    1.636203    0.000000    0.000000    0.133634
   18.000000    1.846019    1.709255    1.721482    0.000000    0.000000    0.224994
   18.500000    1.739257    1.600599    1.568482    0.000000    0.000000    0.107291
   19.000000    1.850630    1.693855    1.416837    0.000000    0.000000   -0.025625
   19.500000    1.576362    1.607484    1.381492    0.000000    0.000000    0.079168
   20.000000    1.371877    1.376551    1.274100    0.000000    0.000000    0.068557
   20.500000    1.250206    1.247444    1.259239    0.000000    0.000000    0.004359
   21.000000    1.066071    1.066785    1.245211    0.000000    0.000000   -0.017323
   21.500000    1.063173    1.043116    1.227690    0.000000    0.000000    0.001969
   22.000000    1.086440    0.848824    1.160338    0.000000    0.000000    0.057700
   22.500000    0.981288    0.842605    1.094659    0.000000    0.000000    0.034869
   23.000000    0.853703    0.810436    1.010234    0.000000    0.000000   -0.064144
   23.500000    0.759954    0.721424    0.919904    0.000000    0.000000   -0.025571
   24.000000    0.717712    0.641047    0.880802    0.000000    0.000000    0.012595
```

Every transition under 30 eV was moved up by the 0.907 eV that brings the gap to HSE06's, with its dipole kept, and ε₁ was found again. That takes the mean static permittivity from 4.44 to 4.08, with principal values from 3.81 to 4.23.

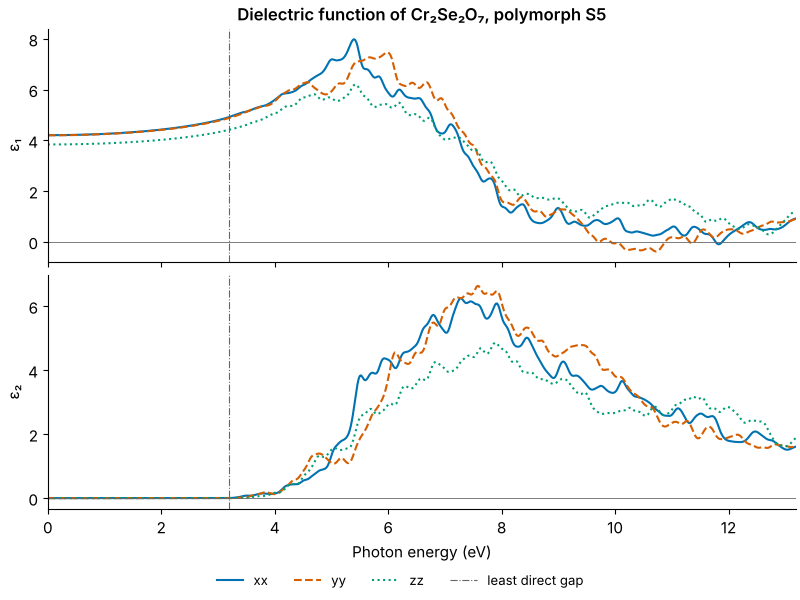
The real (top) and imaginary (bottom) diagonal parts of the dielectric tensor from independent transitions in r²SCAN+rVV10+U, moved up by 0.91 eV to HSE06's gap, smoothed by 0.05 eV.

The table gives the tensor that results, in the axes above, each value as a mean over 0.02 eV. The complex index is n + ik = √ε, the absorption coefficient is α = 4πk/λ, and the reflectance face on is |(√ε − 1)/(√ε + 1)|². In the table n, k and α are those of the mean of the tensor's diagonal, and R is the mean over its three principal polarisations.

| Energy (eV) | ε₁ xx | ε₁ yy | ε₁ zz | ε₁ xz | ε₂ xx | ε₂ yy | ε₂ zz | ε₂ xz | n | k | α (1/µm) | R (%) |
| --- | --- | --- | --- | --- | --- | --- | --- | --- | --- | --- | --- | --- |
| 0.0 | 4.20 | 4.20 | 3.83 | -0.10 | 0.00 | 0.00 | 0.00 | 0.00 | 2.019 | 0.000 | 0.00 | 11.4 |
| 0.5 | 4.21 | 4.21 | 3.84 | -0.10 | 0.00 | 0.00 | 0.00 | 0.00 | 2.022 | 0.000 | 0.00 | 11.4 |
| 1.0 | 4.25 | 4.24 | 3.88 | -0.10 | 0.00 | 0.00 | 0.00 | 0.00 | 2.031 | 0.000 | 0.00 | 11.6 |
| 1.5 | 4.32 | 4.31 | 3.93 | -0.10 | 0.00 | 0.00 | 0.00 | 0.00 | 2.046 | 0.000 | 0.00 | 11.8 |
| 2.0 | 4.42 | 4.41 | 4.02 | -0.10 | 0.00 | 0.00 | 0.00 | 0.00 | 2.069 | 0.000 | 0.00 | 12.1 |
| 2.2 | 4.48 | 4.46 | 4.06 | -0.10 | 0.00 | 0.00 | 0.00 | 0.00 | 2.081 | 0.000 | 0.00 | 12.3 |
| 2.3 | 4.51 | 4.49 | 4.08 | -0.10 | 0.00 | 0.00 | 0.00 | 0.00 | 2.088 | 0.000 | 0.00 | 12.4 |
| 2.4 | 4.54 | 4.52 | 4.11 | -0.10 | 0.00 | 0.00 | 0.00 | 0.00 | 2.095 | 0.000 | 0.00 | 12.5 |
| 2.5 | 4.57 | 4.55 | 4.14 | -0.10 | 0.00 | 0.00 | 0.00 | 0.00 | 2.103 | 0.000 | 0.00 | 12.6 |
| 2.6 | 4.61 | 4.59 | 4.17 | -0.10 | 0.00 | 0.00 | 0.00 | 0.00 | 2.111 | 0.000 | 0.00 | 12.7 |
| 2.7 | 4.65 | 4.63 | 4.20 | -0.10 | 0.00 | 0.00 | 0.00 | 0.00 | 2.119 | 0.000 | 0.00 | 12.9 |
| 2.8 | 4.69 | 4.67 | 4.24 | -0.10 | 0.00 | 0.00 | 0.00 | 0.00 | 2.129 | 0.000 | 0.00 | 13.0 |
| 2.9 | 4.74 | 4.71 | 4.28 | -0.10 | 0.00 | 0.00 | 0.00 | 0.00 | 2.139 | 0.000 | 0.00 | 13.2 |
| 3.0 | 4.79 | 4.76 | 4.32 | -0.10 | 0.00 | 0.00 | 0.00 | 0.00 | 2.150 | 0.000 | 0.00 | 13.3 |
| 3.1 | 4.85 | 4.82 | 4.36 | -0.10 | 0.00 | 0.00 | 0.00 | 0.00 | 2.163 | 0.000 | 0.00 | 13.5 |
| 3.2 | 4.92 | 4.88 | 4.42 | -0.09 | 0.00 | 0.00 | 0.00 | 0.00 | 2.177 | 0.000 | 0.00 | 13.7 |
| 3.3 | 5.00 | 4.95 | 4.47 | -0.08 | 0.01 | 0.01 | 0.00 | 0.01 | 2.193 | 0.002 | 0.07 | 13.9 |
| 3.4 | 5.08 | 5.03 | 4.53 | -0.08 | 0.04 | 0.02 | 0.01 | 0.01 | 2.209 | 0.005 | 0.16 | 14.2 |
| 3.5 | 5.12 | 5.11 | 4.60 | -0.09 | 0.09 | 0.03 | 0.01 | 0.03 | 2.224 | 0.011 | 0.37 | 14.4 |
| 3.6 | 5.22 | 5.26 | 4.70 | -0.10 | 0.05 | 0.05 | 0.02 | 0.02 | 2.250 | 0.009 | 0.33 | 14.8 |
| 3.7 | 5.29 | 5.25 | 4.75 | -0.09 | 0.14 | 0.10 | 0.06 | 0.04 | 2.258 | 0.022 | 0.82 | 14.9 |
| 3.8 | 5.33 | 5.34 | 4.84 | -0.10 | 0.17 | 0.20 | 0.07 | 0.03 | 2.274 | 0.032 | 1.25 | 15.1 |
| 3.9 | 5.44 | 5.37 | 4.99 | -0.11 | 0.13 | 0.17 | 0.08 | 0.03 | 2.295 | 0.028 | 1.12 | 15.4 |
| 4.0 | 5.59 | 5.52 | 5.05 | -0.09 | 0.15 | 0.11 | 0.18 | 0.01 | 2.321 | 0.032 | 1.29 | 15.8 |
| 4.1 | 5.80 | 5.80 | 5.18 | -0.07 | 0.18 | 0.20 | 0.15 | 0.03 | 2.365 | 0.037 | 1.53 | 16.4 |
| 4.2 | 5.82 | 5.88 | 5.34 | -0.06 | 0.39 | 0.29 | 0.32 | 0.03 | 2.384 | 0.070 | 2.99 | 16.8 |
| 4.3 | 5.89 | 5.95 | 5.29 | -0.07 | 0.43 | 0.58 | 0.50 | 0.10 | 2.392 | 0.106 | 4.60 | 16.9 |
| 4.4 | 5.98 | 6.08 | 5.47 | -0.16 | 0.41 | 0.56 | 0.39 | 0.10 | 2.419 | 0.093 | 4.17 | 17.3 |
| 4.5 | 6.22 | 6.28 | 5.80 | -0.06 | 0.65 | 0.92 | 0.81 | 0.13 | 2.475 | 0.161 | 7.32 | 18.2 |
| 4.6 | 6.40 | 6.49 | 5.85 | -0.03 | 0.56 | 1.13 | 0.83 | 0.09 | 2.505 | 0.168 | 7.82 | 18.6 |
| 4.7 | 6.49 | 6.03 | 5.90 | -0.03 | 0.72 | 1.27 | 0.99 | 0.11 | 2.486 | 0.200 | 9.54 | 18.5 |
| 4.8 | 6.57 | 5.87 | 5.48 | -0.26 | 0.89 | 1.41 | 1.34 | 0.34 | 2.456 | 0.247 | 12.01 | 18.2 |
| 4.9 | 6.80 | 5.76 | 5.64 | -0.40 | 0.92 | 1.27 | 1.31 | 0.26 | 2.475 | 0.236 | 11.71 | 18.4 |
| 5.0 | 7.37 | 5.88 | 5.70 | -0.54 | 1.43 | 1.08 | 1.56 | 0.03 | 2.528 | 0.268 | 13.60 | 19.1 |
| 5.1 | 7.10 | 6.26 | 5.48 | -0.30 | 1.63 | 1.08 | 1.53 | -0.26 | 2.522 | 0.280 | 14.48 | 19.1 |
| 5.2 | 7.05 | 6.10 | 5.61 | -0.05 | 1.76 | 1.32 | 1.44 | -0.20 | 2.518 | 0.299 | 15.75 | 19.2 |
| 5.3 | 7.48 | 6.47 | 5.66 | -0.06 | 1.88 | 0.98 | 1.53 | 0.01 | 2.573 | 0.285 | 15.32 | 19.8 |
| 5.4 | 8.19 | 7.14 | 6.31 | 0.01 | 2.74 | 1.40 | 1.94 | 0.03 | 2.711 | 0.374 | 20.45 | 22.0 |
| 5.5 | 7.30 | 7.13 | 6.03 | -0.50 | 4.35 | 1.86 | 2.77 | 0.50 | 2.671 | 0.560 | 31.22 | 22.7 |
| 5.6 | 6.93 | 7.19 | 5.82 | -0.03 | 3.37 | 2.09 | 2.48 | -0.20 | 2.627 | 0.504 | 28.59 | 21.7 |
| 5.7 | 6.62 | 7.33 | 5.36 | 0.14 | 3.92 | 2.54 | 2.84 | 0.51 | 2.606 | 0.595 | 34.38 | 22.0 |
| 5.8 | 6.48 | 7.25 | 5.38 | -0.65 | 3.62 | 2.69 | 2.47 | 0.49 | 2.587 | 0.566 | 33.27 | 21.6 |
| 5.9 | 6.19 | 7.30 | 5.34 | -0.80 | 4.59 | 3.07 | 2.71 | 0.12 | 2.593 | 0.666 | 39.84 | 22.4 |
| 6.0 | 5.93 | 7.52 | 5.45 | -0.57 | 4.35 | 3.83 | 3.08 | -0.18 | 2.611 | 0.719 | 43.70 | 22.9 |
| 6.1 | 5.51 | 6.91 | 5.18 | -0.52 | 4.11 | 4.92 | 2.87 | -0.14 | 2.544 | 0.780 | 48.20 | 22.5 |
| 6.2 | 6.16 | 6.06 | 5.65 | -0.24 | 4.36 | 4.14 | 3.18 | 0.01 | 2.556 | 0.762 | 47.86 | 22.7 |
| 6.3 | 5.76 | 6.13 | 5.12 | -0.70 | 4.51 | 4.25 | 3.49 | -0.25 | 2.515 | 0.812 | 51.84 | 22.6 |
| 6.4 | 5.68 | 6.33 | 5.01 | -0.28 | 4.65 | 4.16 | 3.35 | -0.15 | 2.515 | 0.806 | 52.27 | 22.6 |
| 6.5 | 5.56 | 6.11 | 5.09 | -0.66 | 4.69 | 4.72 | 3.55 | 0.02 | 2.515 | 0.859 | 56.56 | 23.1 |
| 6.6 | 5.64 | 6.12 | 4.69 | -0.65 | 5.44 | 4.50 | 3.93 | -0.46 | 2.515 | 0.919 | 61.47 | 23.7 |
| 6.7 | 5.23 | 6.40 | 4.94 | -0.53 | 5.34 | 5.12 | 3.63 | -0.50 | 2.527 | 0.929 | 63.08 | 23.9 |
| 6.8 | 4.68 | 5.71 | 4.72 | -0.39 | 6.09 | 5.69 | 4.48 | -0.64 | 2.494 | 1.087 | 74.90 | 25.4 |
| 6.9 | 4.30 | 5.68 | 4.20 | -0.13 | 5.45 | 5.08 | 4.14 | -0.63 | 2.401 | 1.018 | 71.22 | 23.8 |
| 7.0 | 4.17 | 5.40 | 3.93 | 0.15 | 5.29 | 6.20 | 4.20 | -0.41 | 2.387 | 1.095 | 77.70 | 24.5 |
| 7.1 | 4.99 | 5.21 | 4.15 | -0.29 | 5.66 | 5.97 | 3.97 | -0.04 | 2.434 | 1.068 | 76.87 | 24.6 |
| 7.2 | 4.54 | 4.66 | 4.18 | -0.22 | 6.02 | 6.33 | 3.94 | -0.46 | 2.396 | 1.133 | 82.66 | 25.0 |
| 7.3 | 3.49 | 4.29 | 3.93 | -0.20 | 6.49 | 6.32 | 4.49 | -0.34 | 2.331 | 1.236 | 91.48 | 26.1 |
| 7.4 | 3.53 | 4.00 | 3.83 | 0.02 | 6.06 | 6.53 | 4.56 | -0.37 | 2.307 | 1.238 | 92.88 | 25.9 |
| 7.5 | 2.87 | 4.01 | 3.50 | -0.08 | 6.11 | 6.13 | 4.36 | 0.01 | 2.234 | 1.238 | 94.11 | 25.5 |
| 7.6 | 2.70 | 3.18 | 3.66 | -0.16 | 6.23 | 6.74 | 4.78 | -0.31 | 2.225 | 1.330 | 102.43 | 26.8 |
| 7.7 | 2.27 | 3.04 | 3.04 | -0.16 | 5.40 | 6.06 | 4.38 | -0.28 | 2.092 | 1.262 | 98.46 | 24.9 |
| 7.8 | 2.47 | 2.42 | 3.22 | -0.06 | 5.70 | 6.38 | 4.56 | -0.43 | 2.106 | 1.317 | 104.10 | 25.9 |
| 7.9 | 2.26 | 2.49 | 2.67 | 0.12 | 6.27 | 6.62 | 5.02 | -0.43 | 2.113 | 1.413 | 113.13 | 27.6 |
| 8.0 | 1.24 | 1.42 | 2.45 | 0.38 | 5.40 | 5.99 | 4.60 | 0.06 | 1.910 | 1.395 | 113.14 | 26.8 |
| 8.1 | 1.33 | 1.59 | 2.05 | 0.10 | 5.46 | 5.56 | 4.59 | 0.17 | 1.886 | 1.379 | 113.24 | 26.3 |
| 8.2 | 1.17 | 1.34 | 2.18 | -0.16 | 4.75 | 5.40 | 4.06 | 0.22 | 1.810 | 1.309 | 108.77 | 24.7 |
| 8.3 | 1.39 | 1.72 | 1.57 | -0.48 | 4.80 | 4.98 | 4.27 | 0.09 | 1.802 | 1.298 | 109.22 | 24.5 |
| 8.4 | 1.67 | 1.79 | 1.96 | -0.41 | 5.05 | 5.50 | 3.98 | -0.06 | 1.867 | 1.297 | 110.45 | 24.5 |
| 8.5 | 0.85 | 1.41 | 1.92 | -0.40 | 4.85 | 5.49 | 3.92 | -0.13 | 1.781 | 1.335 | 114.98 | 25.2 |
| 8.6 | 0.71 | 1.20 | 1.69 | -0.38 | 4.46 | 5.02 | 3.76 | -0.15 | 1.699 | 1.299 | 113.23 | 24.3 |
| 8.7 | 0.71 | 1.43 | 1.83 | -0.42 | 4.12 | 5.04 | 3.70 | -0.17 | 1.704 | 1.258 | 110.92 | 23.6 |
| 8.8 | 0.82 | 0.93 | 1.64 | -0.38 | 3.92 | 4.61 | 3.68 | -0.24 | 1.637 | 1.244 | 110.95 | 23.1 |
| 8.9 | 0.92 | 0.98 | 1.64 | -0.42 | 3.65 | 4.47 | 3.51 | -0.33 | 1.618 | 1.198 | 108.09 | 22.1 |
| 9.0 | 1.49 | 1.37 | 1.76 | -0.39 | 4.03 | 4.50 | 3.73 | -0.42 | 1.718 | 1.189 | 108.45 | 21.9 |
| 9.1 | 0.89 | 1.30 | 1.51 | -0.53 | 4.39 | 4.57 | 3.80 | -0.44 | 1.683 | 1.265 | 116.64 | 23.6 |
| 9.2 | 0.61 | 1.21 | 1.19 | -0.33 | 3.85 | 4.84 | 3.58 | -0.46 | 1.614 | 1.267 | 118.12 | 23.5 |
| 9.3 | 0.84 | 1.05 | 1.22 | -0.34 | 3.90 | 4.76 | 3.38 | -0.55 | 1.610 | 1.247 | 117.52 | 22.9 |
| 9.4 | 0.65 | 0.78 | 1.35 | -0.29 | 3.69 | 4.75 | 3.15 | -0.63 | 1.566 | 1.234 | 117.58 | 22.5 |
| 9.5 | 0.62 | 0.50 | 1.00 | -0.18 | 3.59 | 4.89 | 3.45 | -0.60 | 1.541 | 1.292 | 124.36 | 23.9 |
| 9.6 | 0.82 | 0.34 | 1.03 | -0.27 | 3.35 | 4.43 | 2.80 | -0.48 | 1.471 | 1.198 | 116.59 | 21.7 |
| 9.7 | 0.83 | -0.28 | 1.17 | -0.23 | 3.45 | 4.27 | 2.68 | -0.69 | 1.430 | 1.213 | 119.24 | 22.2 |
| 9.8 | 0.61 | 0.12 | 1.40 | -0.19 | 3.43 | 4.04 | 2.63 | -0.67 | 1.440 | 1.169 | 116.16 | 21.1 |
| 9.9 | 0.75 | 0.04 | 1.40 | -0.04 | 3.33 | 4.11 | 2.67 | -0.67 | 1.446 | 1.166 | 117.02 | 21.0 |
| 10.0 | 0.90 | -0.09 | 1.55 | -0.24 | 3.29 | 3.79 | 2.67 | -0.70 | 1.438 | 1.131 | 114.63 | 20.5 |
| 10.1 | 0.98 | -0.06 | 1.56 | -0.12 | 3.99 | 3.93 | 2.79 | -1.06 | 1.499 | 1.191 | 121.96 | 21.7 |
| 10.2 | 0.34 | -0.36 | 1.57 | 0.27 | 3.25 | 3.44 | 2.61 | -0.73 | 1.352 | 1.145 | 118.42 | 21.5 |
| 10.3 | 0.22 | -0.32 | 1.23 | 0.30 | 3.20 | 3.25 | 2.85 | -0.96 | 1.322 | 1.171 | 122.23 | 21.8 |
| 10.4 | 0.39 | -0.31 | 1.50 | 0.45 | 3.26 | 3.28 | 2.77 | -0.86 | 1.356 | 1.145 | 120.64 | 21.5 |
| 10.5 | 0.36 | -0.35 | 1.37 | 0.41 | 3.13 | 2.95 | 2.60 | -0.61 | 1.302 | 1.111 | 118.27 | 21.1 |
| 10.6 | 0.28 | -0.21 | 1.76 | 0.53 | 2.97 | 2.86 | 2.61 | -0.52 | 1.321 | 1.065 | 114.42 | 20.5 |
| 10.7 | 0.19 | -0.49 | 1.45 | 0.35 | 2.72 | 2.73 | 2.86 | -0.42 | 1.260 | 1.099 | 119.18 | 21.5 |
| 10.8 | 0.16 | -0.32 | 1.28 | 0.43 | 2.63 | 2.30 | 2.60 | -0.45 | 1.206 | 1.040 | 113.86 | 20.2 |
| 10.9 | 0.47 | 0.09 | 1.62 | 0.38 | 2.67 | 2.20 | 2.67 | -0.38 | 1.293 | 0.973 | 107.46 | 17.8 |
| 11.0 | 0.61 | 0.18 | 1.83 | 0.20 | 2.50 | 2.31 | 2.66 | -0.20 | 1.326 | 0.939 | 104.74 | 16.9 |
| 11.1 | 0.56 | 0.11 | 1.52 | 0.20 | 2.96 | 2.39 | 2.93 | -0.56 | 1.339 | 1.031 | 115.97 | 18.7 |
| 11.2 | 0.25 | 0.27 | 1.64 | 0.48 | 2.73 | 2.23 | 3.20 | -0.93 | 1.329 | 1.023 | 116.14 | 18.2 |
| 11.3 | 0.37 | -0.04 | 1.46 | 0.67 | 2.25 | 2.54 | 2.95 | -0.41 | 1.274 | 1.013 | 116.03 | 19.0 |
| 11.4 | 0.62 | -0.08 | 1.08 | 0.91 | 2.60 | 1.96 | 3.32 | -0.21 | 1.269 | 1.034 | 119.47 | 20.1 |
| 11.5 | 0.53 | 0.45 | 1.27 | 0.56 | 2.70 | 1.81 | 3.07 | 0.11 | 1.301 | 0.971 | 113.14 | 17.3 |
| 11.6 | 0.28 | 0.42 | 0.66 | 0.52 | 2.51 | 2.25 | 2.92 | -0.17 | 1.236 | 1.036 | 121.79 | 18.9 |
| 11.7 | 0.24 | 0.20 | 0.97 | 0.48 | 2.57 | 2.26 | 2.80 | -0.35 | 1.236 | 1.029 | 122.08 | 18.9 |
| 11.8 | -0.23 | 0.20 | 0.66 | 0.50 | 2.42 | 1.85 | 2.65 | 0.38 | 1.123 | 1.025 | 122.58 | 20.4 |
| 11.9 | 0.03 | 0.41 | 0.98 | 0.22 | 1.95 | 1.88 | 2.80 | 0.08 | 1.169 | 0.944 | 113.81 | 17.2 |
| 12.0 | 0.28 | 0.50 | 0.72 | 0.19 | 1.77 | 1.91 | 2.88 | 0.00 | 1.172 | 0.933 | 113.46 | 16.3 |
| 12.1 | 0.42 | 0.51 | 0.62 | 0.16 | 1.75 | 1.89 | 2.71 | -0.11 | 1.162 | 0.912 | 111.85 | 15.5 |
| 12.2 | 0.53 | 0.32 | 0.46 | 0.27 | 1.75 | 1.97 | 2.52 | -0.23 | 1.132 | 0.919 | 113.69 | 15.9 |
| 12.3 | 0.72 | 0.29 | 0.66 | 0.48 | 1.77 | 1.72 | 2.27 | -0.12 | 1.131 | 0.849 | 105.85 | 14.6 |
| 12.4 | 0.81 | 0.43 | 0.66 | 0.51 | 2.04 | 1.69 | 2.49 | -0.02 | 1.183 | 0.876 | 110.06 | 15.0 |
| 12.5 | 0.54 | 0.52 | 0.58 | 0.42 | 2.11 | 1.56 | 2.44 | 0.08 | 1.153 | 0.885 | 112.08 | 15.2 |
| 12.6 | 0.49 | 0.65 | 0.51 | 0.36 | 1.95 | 1.64 | 2.42 | 0.09 | 1.146 | 0.874 | 111.61 | 14.8 |
| 12.7 | 0.49 | 0.74 | 0.23 | 0.37 | 1.76 | 1.51 | 2.04 | 0.14 | 1.078 | 0.821 | 105.70 | 14.1 |
| 12.8 | 0.46 | 0.80 | 0.35 | 0.29 | 1.80 | 1.76 | 1.75 | 0.13 | 1.093 | 0.810 | 105.03 | 13.8 |
| 12.9 | 0.55 | 0.79 | 0.65 | 0.27 | 1.64 | 1.65 | 1.68 | 0.13 | 1.106 | 0.749 | 98.00 | 11.8 |
| 13.0 | 0.66 | 0.80 | 0.84 | 0.21 | 1.50 | 1.65 | 1.63 | 0.13 | 1.126 | 0.707 | 93.14 | 10.5 |
| 13.1 | 0.86 | 0.81 | 1.10 | 0.19 | 1.53 | 1.57 | 1.73 | 0.17 | 1.179 | 0.682 | 90.61 | 9.7 |
| 13.5 | 0.76 | 0.93 | 0.83 | 0.04 | 1.61 | 1.61 | 2.11 | 0.13 | 1.184 | 0.750 | 102.59 | 11.2 |
| 14.0 | 1.14 | 1.24 | 0.89 | 0.00 | 1.94 | 1.88 | 1.94 | -0.12 | 1.284 | 0.747 | 106.06 | 11.1 |
| 14.5 | 1.04 | 0.87 | 0.94 | 0.14 | 1.89 | 1.93 | 1.97 | -0.18 | 1.246 | 0.774 | 113.78 | 11.7 |
| 15.0 | 0.75 | 0.75 | 0.79 | 0.24 | 1.91 | 1.78 | 1.65 | -0.17 | 1.162 | 0.767 | 116.55 | 11.8 |
| 15.5 | 0.82 | 0.91 | 1.14 | 0.35 | 2.15 | 1.83 | 1.78 | 0.08 | 1.244 | 0.772 | 121.26 | 11.9 |
| 16.0 | 0.54 | 0.96 | 0.94 | 0.05 | 1.89 | 1.75 | 1.97 | 0.25 | 1.194 | 0.782 | 126.85 | 12.0 |
| 16.5 | 0.56 | 0.90 | 0.87 | -0.09 | 1.77 | 1.96 | 2.09 | 0.04 | 1.197 | 0.812 | 135.73 | 12.8 |
| 17.0 | 0.51 | 0.64 | 0.54 | 0.09 | 1.60 | 2.19 | 1.96 | -0.06 | 1.131 | 0.847 | 145.97 | 14.0 |
| 17.5 | 0.93 | 0.51 | 0.61 | 0.16 | 1.84 | 2.19 | 1.93 | 0.04 | 1.179 | 0.842 | 149.32 | 13.7 |
| 18.0 | 0.62 | 0.38 | 0.38 | 0.15 | 1.83 | 2.13 | 1.81 | 0.08 | 1.105 | 0.870 | 158.79 | 14.9 |
| 18.5 | 0.54 | 0.32 | 0.57 | 0.11 | 1.70 | 1.92 | 1.70 | 0.13 | 1.075 | 0.824 | 154.56 | 13.8 |
| 19.0 | 0.42 | 0.17 | 0.19 | -0.05 | 1.77 | 1.75 | 1.72 | 0.16 | 1.006 | 0.869 | 167.33 | 15.8 |
| 19.5 | 0.28 | 0.22 | 0.24 | -0.04 | 1.69 | 1.62 | 1.56 | 0.03 | 0.970 | 0.834 | 164.89 | 15.2 |
| 20.0 | 0.10 | 0.02 | 0.32 | 0.06 | 1.71 | 1.62 | 1.44 | -0.01 | 0.934 | 0.852 | 172.68 | 16.4 |
| 20.5 | 0.01 | -0.06 | 0.23 | -0.01 | 1.53 | 1.58 | 1.34 | 0.10 | 0.879 | 0.844 | 175.30 | 17.1 |
| 21.0 | -0.21 | -0.09 | 0.22 | -0.06 | 1.35 | 1.52 | 1.38 | 0.08 | 0.834 | 0.850 | 180.93 | 18.5 |
| 21.5 | 0.00 | -0.23 | 0.25 | -0.01 | 1.19 | 1.23 | 1.27 | 0.01 | 0.787 | 0.782 | 170.51 | 17.6 |
| 22.0 | -0.01 | -0.15 | 0.18 | -0.02 | 1.08 | 1.06 | 1.25 | -0.01 | 0.755 | 0.750 | 167.32 | 17.5 |
| 22.5 | 0.06 | -0.11 | 0.11 | 0.07 | 1.05 | 0.98 | 1.15 | 0.02 | 0.736 | 0.721 | 164.50 | 17.0 |
| 23.0 | 0.00 | -0.06 | 0.09 | 0.00 | 1.06 | 0.80 | 1.09 | 0.06 | 0.705 | 0.698 | 162.61 | 17.3 |
| 23.5 | 0.01 | 0.02 | 0.07 | -0.06 | 0.99 | 0.83 | 1.08 | 0.01 | 0.707 | 0.682 | 162.46 | 16.4 |
| 24.0 | 0.00 | 0.04 | 0.01 | 0.00 | 0.87 | 0.81 | 0.97 | -0.09 | 0.670 | 0.658 | 160.07 | 16.9 |
| 24.5 | 0.02 | 0.06 | 0.05 | 0.05 | 0.73 | 0.70 | 0.86 | -0.01 | 0.637 | 0.602 | 149.43 | 16.3 |
| 25.0 | 0.08 | 0.15 | 0.01 | 0.05 | 0.72 | 0.66 | 0.85 | 0.03 | 0.641 | 0.578 | 146.34 | 15.3 |

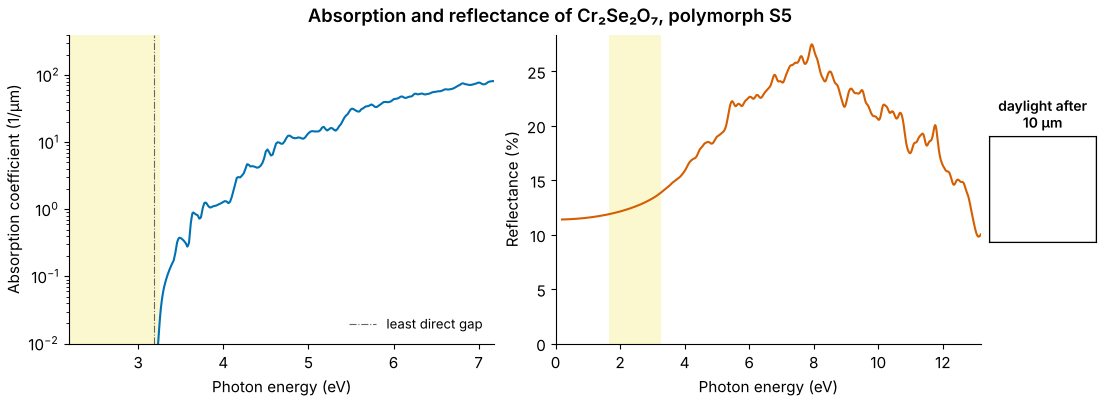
The absorption coefficient of the mean permittivity (left), and the reflectance face on as a mean over polarisations, smoothed by 0.05 eV (middle), moved up by 0.91 eV to HSE06's gap. Yellow marks the visible range. The square is the colour of daylight after 10 µm of the crystal, with no loss to reflection.

Daylight that has passed 10 µm of the crystal has the CIELAB coordinates L* 100, a* 0, b* 0, which is colourless. With no shift it has L* 94, a* -10, b* 109, which is yellow. Daylight and the eye are the CIE's standards, D65 and the observer of 1931. Excitons, which are left out, absorb below the gap, and so could colour it.

These are the most prominent peaks of the mean ε₂ between bands below 13 eV, after smoothing by 0.1 eV. The shares are those of the transitions within 0.25 eV of each, by the shells on which they start and end.

| Energy (eV) | ε₂ | Largest shares |
| --- | --- | --- |
| 7.56 | 5.68 | O p → Cr d 43%, O p → O p 13% and O p → Se p 12% |

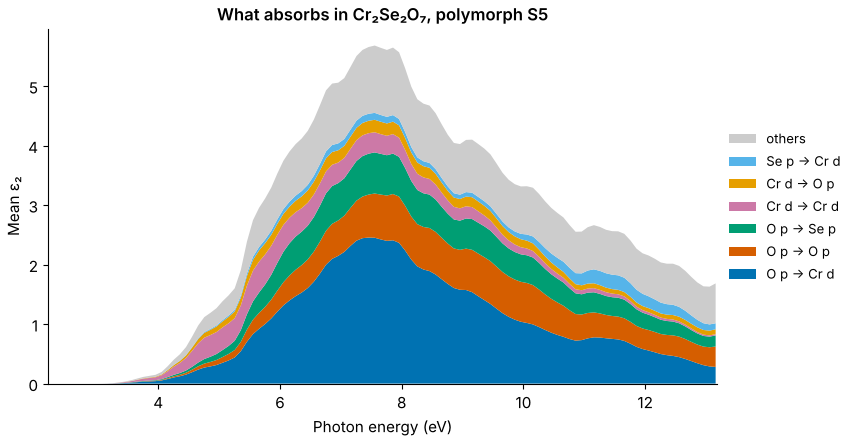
The mean ε₂, moved up by 0.91 eV to HSE06's gap, smoothed by 0.1 eV and split by the shells on which its transitions start and end. The shares are those at the coarser mesh's points, by the states' weights in the atoms' spheres.

#### Energy loss and films

A fast electron loses energy in proportion to −Im(1/ε), which peaks at a plasmon, where ε₁ passes through zero. A peak at which ε₁ stays far from zero comes from transitions between bands, and the main plasmon can lie above the range shown. Local fields, which are left out, move such peaks, and transitions above 30 eV count here only by their static part. The curve is highest near the end of its range, and isn't reliable there, since local fields can damp such a rise strongly and the calculated bands are running out.

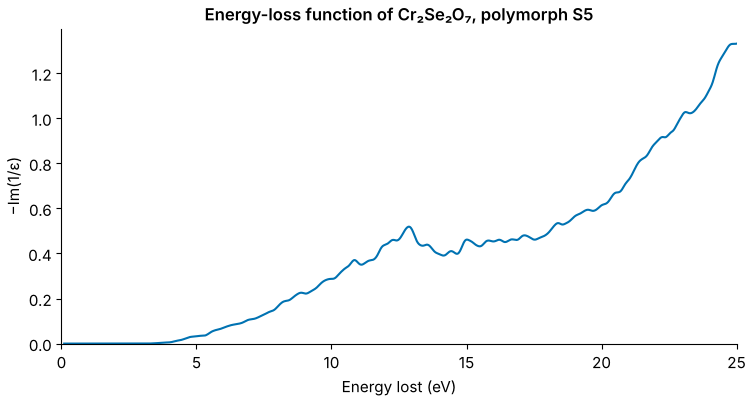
The loss function of the mean permittivity, as fast electrons would see it at small angles, moved up by 0.91 eV to HSE06's gap, smoothed by 0.1 eV.

A free-standing film of thickness d passes the share |(1 − r²) e^(iδ) / (1 − r² e^(2iδ))|² of the light, with r = (√ε − 1)/(√ε + 1) and δ = 2π √ε d/λ. The table gives it in %, for the mean permittivity.

| Wavelength (nm) | 50 nm | 200 nm | 1000 nm |
| --- | --- | --- | --- |
| 193 | 4.5 | 0.0 | 0.0 |
| 248 | 40.6 | 4.5 | 0.0 |
| 355 | 59.1 | 52.9 | 41.8 |
| 405 | 58.5 | 89.7 | 64.1 |
| 486 | 61.1 | 73.2 | 66.9 |
| 589 | 66.3 | 63.1 | 98.6 |
| 656 | 69.7 | 75.3 | 71.8 |
| 1064 | 84.0 | 78.8 | 86.1 |
| 1550 | 91.4 | 63.1 | 66.0 |
| 2500 | 96.4 | 70.3 | 66.3 |

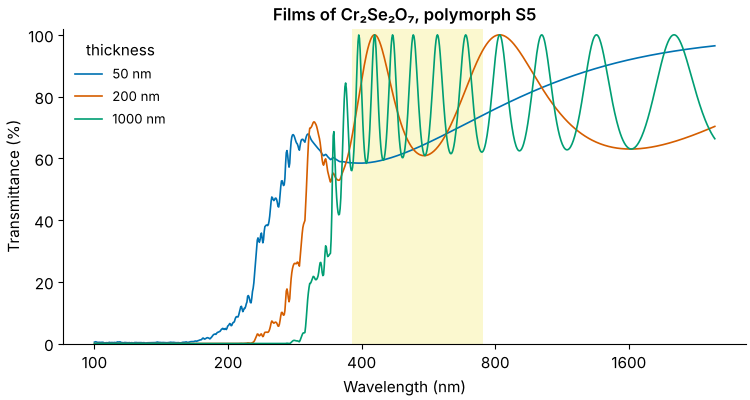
The transmittance of free-standing films of fine grains, with their interference fringes, moved up by 0.91 eV to HSE06's gap. Yellow marks the visible range.

#### Refractive index

Under the gap the principal indices are the roots of the tensor's eigenvalues, and the birefringence is the greatest less the least. The lattice's part, which lowers the index in the infrared, is left out.

| Wavelength (nm) | Least | Middle | Greatest | Mean | Birefringence |
| --- | --- | --- | --- | --- | --- |
| 405 | 2.080 | 2.190 | 2.201 | 2.157 | 0.121 |
| 486 | 2.033 | 2.138 | 2.148 | 2.106 | 0.115 |
| 589 | 2.004 | 2.106 | 2.115 | 2.075 | 0.111 |
| 656 | 1.993 | 2.094 | 2.102 | 2.063 | 0.110 |
| 1064 | 1.967 | 2.065 | 2.073 | 2.035 | 0.106 |
| 1550 | 1.959 | 2.056 | 2.064 | 2.026 | 0.105 |
| 2500 | 1.954 | 2.051 | 2.059 | 2.022 | 0.104 |
| 5000 | 1.952 | 2.049 | 2.057 | 2.019 | 0.104 |

The Abbe number is (n₅₈₉ − 1)/(n₄₈₆ − n₆₅₆) = 1.0749/0.04298 = 25. Infrared phonons and excitons, which are missing, would both lower it.

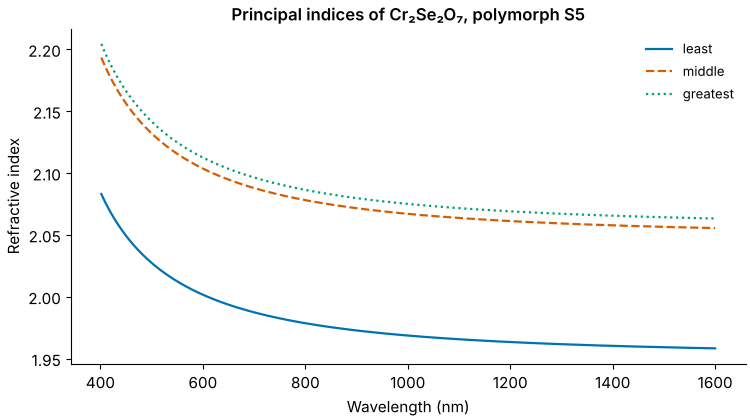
The three principal refractive indices where the crystal doesn't absorb by direct transitions, moved up by 0.91 eV to HSE06's gap. The lattice's part is left out.

Up to 2.39 eV the mean permittivity fits Sellmeier's form n² = 2.2717 + 1.8056 λ²/(λ² − 0.03924), with λ in µm, and misses by 6.2e-05 as a root mean square. From it come the group index, n − λ dn/dλ, and the dispersion of the group velocity, λ³/(2πc²) d²n/dλ². The lattice's part, which turns the dispersion negative in the infrared, is left out.

| Wavelength (nm) | Index | Group index | Dispersion (fs²/mm) |
| --- | --- | --- | --- |
| 589 | 2.075 | 2.201 | 450 |
| 656 | 2.064 | 2.160 | 376 |
| 1064 | 2.035 | 2.068 | 194 |
| 1550 | 2.027 | 2.042 | 126 |
| 2500 | 2.022 | 2.028 | 76 |

#### As a solar absorber

A film of thickness d with a mirror behind it absorbs the share 1 − exp(−2αd) of each energy in the standard spectrum AM1.5G (ASTM G173, 1000 W/m²), which gives its short-circuit current J. Its dark current is taken as the emission of a perfect absorber with its gap of 3.1863 eV, without spin–orbit coupling, at 300 K: J₀ = 2πq (kT)³ (x² + 2x + 2) exp(−x)/(h³c²) = 1.25e-47 mA/cm², with q the electron's charge and x the gap over kT. So a weak edge lowers the current, and isn't allowed to raise the open-circuit voltage, V = kT ln(J/J₀ + 1)/q. The efficiency is the greatest power on the diode's curve, J × V × the fill factor, over the sunlight's. All the sunlight above the gap would give 1.1 mA/cm² and 2.9%, which is Shockley and Queisser's limit. Defects, reflection and transport are left out.

| Thickness (nm) | J (mA/cm²) | Share of the light above the gap (%) | V (V) | Fill factor | Efficiency (%) |
| --- | --- | --- | --- | --- | --- |
| 50 | 0.04 | 4 | 2.708 | 0.946 | 0.1 |
| 100 | 0.07 | 7 | 2.725 | 0.947 | 0.2 |
| 200 | 0.14 | 13 | 2.741 | 0.947 | 0.4 |
| 500 | 0.28 | 26 | 2.759 | 0.947 | 0.7 |
| 1000 | 0.44 | 40 | 2.770 | 0.947 | 1.1 |
| 2000 | 0.59 | 54 | 2.778 | 0.948 | 1.6 |
| 5000 | 0.78 | 71 | 2.785 | 0.948 | 2.0 |

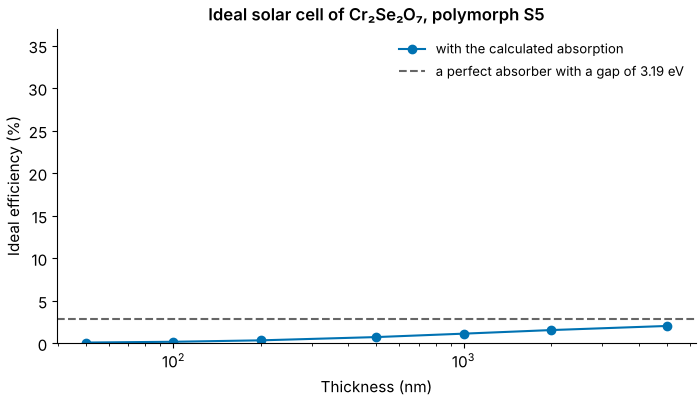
An ideal solar cell's efficiency against the film's thickness, with two passes of the light and a perfect absorber's dark current.

#### Error bars

Each value was found again from the coarser mesh's spectrum, and with the gap raised by its own error bar. Its error bar is the root of the sum of the two changes' squares. That covers the sampling of the Brillouin zone alone. The last column has each value with r²SCAN+rVV10+U's own gap, and so shows how much it hangs on the functional. Neither covers excitons, local fields or the lattice's motion.

|  | Finer mesh | Coarser mesh | Gap raised by its error bar | ± | With no shift |
| --- | --- | --- | --- | --- | --- |
| Mean electronic permittivity after the shift | 4.077 | 4.073 | 4.075 | 0.005 | 4.438 |
| Least principal permittivity | 3.810 | 3.805 | 3.808 | 0.005 | 4.131 |
| Greatest principal permittivity | 4.227 | 4.221 | 4.224 | 0.006 | 4.610 |
| Mean index at 589 nm | 2.0749 | 2.0735 | 2.0741 | 0.0015 | 2.1966 |
| Birefringence at 589 nm without local fields | 0.1112 | 0.1109 | 0.1111 | 0.0003 | 0.1253 |
| Abbe number | 25.0 | 25.1 | 25.1 | 0.1 | – |
| Energy at which absorption first reaches 1 per µm (eV) | 3.756 | 3.709 | 3.764 | 0.048 | 3.102 |
| Absorption 0.5 eV above the least direct gap (1/µm) | 0.83 | 0.86 | 0.83 | 0.03 | 0.62 |
| Absorption 1 eV above the least direct gap (1/µm) | 3.01 | 2.78 | 3.02 | 0.24 | 2.28 |
| Ideal solar efficiency of a 500 nm film (%) | 0.74 | 0.65 | 0.73 | 0.10 | 5.61 |
| Ideal solar efficiency of a 2 µm film (%) | 1.56 | 1.39 | 1.54 | 0.18 | 10.09 |
| Solar limit of a perfect absorber with the same gap (%) | 2.90 | 2.90 | 2.86 | 0.04 | 16.91 |
| Reflectance at 589 nm (%) | 12.22 | 12.20 | 12.21 | 0.02 | 14.01 |

The error bar of HSE06's gaps is the 0.0065 eV between its two meshes, and covers the mesh alone.

#### Limits

The shift rests on HSE06. Another hybrid can give another gap, which the error bars don't cover.

Local fields differ between the axes, so they can change the birefringence by far more than its error bar here. A self-consistent response to a field includes them, and this spectrum doesn't.

Transitions within an open shell (d–d or f–f), which are weak but can set a crystal's colour, aren't described by independent electrons. Nor are the multiplets and the pull of a hole left in such a shell, so an edge that starts on one is rough.



Further known sources of error: the limited number of empty bands.

## Carrier masses of Cr2Se2O7 (S5)

The bands are VASP's, in r²SCAN, with a Hubbard U where the polymorph has one.

The values are those of state S5, which stands for the polymorph.

### The bands

The cell, in Å, is the one relaxed in r²SCAN+rVV10, with 22 atoms. Tensors below are in its Cartesian frame, directions in square brackets are the nearest short multiples of its vectors, within 8°, and k-points are fractions of its reciprocal vectors.

```
    4.6033     0.0000    -0.0044
    0.0000     5.8096     0.0000
   -0.3678     0.0000    10.1320
```

The density was found in r²SCAN+U without spin–orbit coupling, in VASP, with plane waves to 500 eV on a 6×5×3 mesh. rVV10, which serves the forces, is left out. U − J is 2.2 eV on Cr d, as fixed by matching HSE06's moment in this compound. The moments were started parallel, as in the lowest of the calculated orders, and the cell ended with 12.0 μB. That state is kept at every temperature. That parts the two spins' edges by 867 meV for holes and 358 meV for electrons. Once heat disorders the moments both spins would count alike, which can double a band's effective density of states and add up to (k/e) ln 2 to the size of its Seebeck coefficient.

VASP printed these iterations, with the energy, its change and the residuals:

```
       N       E                     dE             d eps       ncg     rms          rms(c)
DAV:   1     0.351301541518E+04    0.35130E+04   -0.71302E+04 14936   0.178E+03
DAV:   2     0.458808853305E+03   -0.30542E+04   -0.29195E+04 18220   0.965E+02
DAV:   3    -0.195573262512E+03   -0.65438E+03   -0.60136E+03 23416   0.485E+02
DAV:   4    -0.312568159682E+03   -0.11699E+03   -0.11073E+03 24984   0.277E+02
DAV:   5    -0.326737088576E+03   -0.14169E+02   -0.13489E+02 25184   0.783E+01
DAV:   6    -0.328901447465E+03   -0.21644E+01   -0.20259E+01 24944   0.282E+01    0.495E+01
DAV:   7    -0.237538514973E+03    0.91363E+02   -0.84781E+01 23304   0.105E+02    0.250E+01
DAV:   8    -0.236219701697E+03    0.13188E+01   -0.29457E+01 24432   0.428E+01    0.191E+01
DAV:   9    -0.236715797819E+03   -0.49610E+00   -0.47115E+00 25800   0.162E+01    0.136E+01
DAV:  10    -0.237222779609E+03   -0.50698E+00   -0.34715E+00 24304   0.156E+01    0.478E+00
DAV:  11    -0.237390431990E+03   -0.16765E+00   -0.72009E-01 23808   0.719E+00    0.176E+00
DAV:  12    -0.237370960157E+03    0.19472E-01   -0.12136E-01 25392   0.287E+00    0.944E-01
DAV:  13    -0.237375129665E+03   -0.41695E-02   -0.36284E-02 24544   0.198E+00    0.393E-01
DAV:  14    -0.237375113947E+03    0.15718E-04   -0.90741E-03 24328   0.122E+00    0.222E-01
DAV:  15    -0.237375495191E+03   -0.38124E-03   -0.30324E-03 23256   0.450E-01    0.871E-02
DAV:  16    -0.237375612000E+03   -0.11681E-03   -0.17770E-04 14824   0.200E-01    0.410E-02
DAV:  17    -0.237375664809E+03   -0.52810E-04   -0.35070E-04 18080   0.151E-01    0.235E-02
DAV:  18    -0.237375675001E+03   -0.10192E-04   -0.30035E-05 11528   0.982E-02    0.164E-02
DAV:  19    -0.237375665705E+03    0.92960E-05   -0.21436E-05 11248   0.699E-02    0.690E-03
DAV:  20    -0.237375663863E+03    0.18426E-05   -0.15690E-05 10904   0.745E-02
   1 F= -.23737566E+03 E0= -.23737566E+03  d E =-.846752E-62  mag=    12.0001
```

Transport needs the bands' slopes within a few kT of each edge, which a uniform mesh smooths over where a valley is narrow. So the levels were found on a 10×8×4 mesh, and its spacing was then halved, up to three times, wherever a band bends sharply near an edge. That gave 246 distinct k-points, 110 of them on the uniform mesh. 10 valence and 10 conduction levels come within 1.2 eV of the edges, and BoltzTraP2 fitted each by a Fourier series that reaches 86 Å in real space. The density, the levels and the fit took 3210 s on 16 CPUs (AMD EPYC).

These are the levels in eV that VASP returned at the 160 k-points that come nearest to either edge, with the nearest first. V1 is the highest valence level and C1 the lowest conduction level.

| k | V3 | V2 | V1 | C1 | C2 | C3 |
| --- | --- | --- | --- | --- | --- | --- |
| (0, 0, 0) | 3.5048 | 3.5794 | 4.1946 | 6.4798 | 6.8655 | 7.2449 |
| (0, 0, 0.125) | 3.5428 | 3.5685 | 4.1853 | 6.4816 | 6.8799 | 7.2562 |
| (0, 0.062, 0) | 3.5138 | 3.5813 | 4.1907 | 6.4821 | 6.8684 | 7.2451 |
| (0, 0.062, 0.125) | 3.5446 | 3.5717 | 4.1813 | 6.4836 | 6.8822 | 7.2539 |
| (0.05, 0, 0) | 3.5067 | 3.5750 | 4.1898 | 6.4966 | 6.8628 | 7.2564 |
| (0, 0, 0.25) | 3.5367 | 3.6152 | 4.1604 | 6.4860 | 6.9186 | 7.2848 |
| (0, 0.062, 0.25) | 3.5395 | 3.6129 | 4.1568 | 6.4875 | 6.9189 | 7.2782 |
| (0.05, 0.062, 0) | 3.5159 | 3.5771 | 4.1859 | 6.4989 | 6.8657 | 7.2566 |
| (0, 0.125, 0) | 3.5455 | 3.5869 | 4.1788 | 6.4897 | 6.8746 | 7.2477 |
| (0, 0.125, 0.125) | 3.5552 | 3.5840 | 4.1698 | 6.4905 | 6.8866 | 7.2514 |
| (0, 0, 0.375) | 3.4887 | 3.6794 | 4.1313 | 6.4906 | 6.9658 | 7.3151 |
| (0.05, 0, −0.125) | 3.5464 | 3.5693 | 4.1836 | 6.4957 | 6.8865 | 7.2631 |
| (0, 0.062, 0.375) | 3.4958 | 3.6738 | 4.1282 | 6.4916 | 6.9625 | 7.3085 |
| (0, 0, 0.5) | 3.4519 | 3.7060 | 4.1175 | 6.4926 | 6.9895 | 7.3283 |
| (0, 0.125, 0.25) | 3.5458 | 3.6126 | 4.1465 | 6.4927 | 6.9171 | 7.2676 |
| (0, 0.062, 0.5) | 3.4645 | 3.6993 | 4.1146 | 6.4934 | 6.9837 | 7.3236 |
| (0.05, 0.062, −0.125) | 3.5471 | 3.5743 | 4.1796 | 6.4974 | 6.8886 | 7.2596 |
| (0, 0.125, 0.375) | 3.5192 | 3.6602 | 4.1192 | 6.4956 | 6.9507 | 7.2955 |
| (0.05, 0, 0.125) | 3.5396 | 3.5590 | 4.1778 | 6.5005 | 6.8674 | 7.2723 |
| (0, 0.125, 0.5) | 3.5061 | 3.6820 | 4.1063 | 6.4967 | 6.9658 | 7.3127 |
| (0.1, 0, 0) | 3.5134 | 3.5620 | 4.1762 | 6.5457 | 6.8569 | 7.2899 |
| (0.05, 0, −0.25) | 3.5418 | 3.6140 | 4.1612 | 6.4984 | 6.9304 | 7.2896 |
| (0.05, 0.062, −0.25) | 3.5425 | 3.6140 | 4.1574 | 6.4996 | 6.9301 | 7.2831 |
| (0.05, 0.125, 0) | 3.5476 | 3.5833 | 4.1742 | 6.5065 | 6.8720 | 7.2591 |
| (0.05, 0.062, 0.125) | 3.5427 | 3.5618 | 4.1739 | 6.5029 | 6.8700 | 7.2706 |
| (0.05, 0, −0.375) | 3.4956 | 3.6750 | 4.1321 | 6.5032 | 6.9748 | 7.3224 |
| (0.05, 0.125, −0.125) | 3.5541 | 3.5906 | 4.1680 | 6.5036 | 6.8924 | 7.2550 |
| (0, 0.188, 0.25) | 3.5511 | 3.6373 | 4.1306 | 6.5037 | 6.9077 | 7.2611 |
| (0.05, 0.062, −0.375) | 3.5003 | 3.6707 | 4.1288 | 6.5040 | 6.9704 | 7.3161 |
| (0.05, 0.125, −0.25) | 3.5426 | 3.6199 | 4.1466 | 6.5040 | 6.9266 | 7.2716 |
| (0, 0.188, 0.125) | 3.5779 | 3.6200 | 4.1521 | 6.5041 | 6.8871 | 7.2542 |
| (0, 0.188, 0.375) | 3.5538 | 3.6571 | 4.1058 | 6.5042 | 6.9271 | 7.2836 |
| (0, 0.188, 0) | 3.5964 | 3.6065 | 4.1603 | 6.5045 | 6.8783 | 7.2566 |
| (0, 0.188, 0.5) | 3.5678 | 3.6682 | 4.0942 | 6.5045 | 6.9348 | 7.3010 |
| (0.05, 0, 0.25) | 3.5234 | 3.6136 | 4.1520 | 6.5056 | 6.9000 | 7.3035 |
| (0.05, 0, 0.5) | 3.4497 | 3.7025 | 4.1149 | 6.5074 | 6.9853 | 7.3409 |
| (0.05, 0.125, −0.375) | 3.5149 | 3.6615 | 4.1194 | 6.5074 | 6.9561 | 7.3036 |
| (0.05, 0.062, 0.25) | 3.5282 | 3.6107 | 4.1486 | 6.5075 | 6.9007 | 7.2925 |
| (0.05, 0, 0.375) | 3.4742 | 3.6783 | 4.1245 | 6.5083 | 6.9494 | 7.3324 |
| (0.05, 0.062, 0.5) | 3.4616 | 3.6965 | 4.1119 | 6.5084 | 6.9792 | 7.3354 |
| (0.05, 0.062, 0.375) | 3.4842 | 3.6727 | 4.1215 | 6.5098 | 6.9465 | 7.3214 |
| (0.05, 0.125, 0.125) | 3.5567 | 3.5731 | 4.1628 | 6.5107 | 6.8749 | 7.2702 |
| (0.05, 0.125, 0.5) | 3.5019 | 3.6813 | 4.1037 | 6.5120 | 6.9602 | 7.3240 |
| (0.1, 0.125, 0) | 3.5539 | 3.5731 | 4.1609 | 6.5559 | 6.8664 | 7.2886 |
| (0.05, 0.125, 0.25) | 3.5415 | 3.6081 | 4.1386 | 6.5138 | 6.9001 | 7.2820 |
| (0.05, 0.188, −0.25) | 3.5449 | 3.6467 | 4.1301 | 6.5138 | 6.9149 | 7.2638 |
| (0.05, 0.125, 0.375) | 3.5160 | 3.6590 | 4.1128 | 6.5144 | 6.9355 | 7.3060 |
| (0.05, 0.188, −0.375) | 3.5370 | 3.6643 | 4.1053 | 6.5155 | 6.9297 | 7.2917 |
| (0.05, 0.188, −0.125) | 3.5729 | 3.6283 | 4.1499 | 6.5163 | 6.8918 | 7.2560 |
| (0, 0.25, 0.5) | 3.5847 | 3.7132 | 4.0802 | 6.5184 | 6.8910 | 7.2914 |
| (0.05, 0.188, 0) | 3.5904 | 3.6107 | 4.1559 | 6.5213 | 6.8755 | 7.2683 |
| (0, 0.25, 0.375) | 3.5589 | 3.7107 | 4.0899 | 6.5195 | 6.8898 | 7.2761 |
| (0.05, 0.188, 0.5) | 3.5630 | 3.6712 | 4.0916 | 6.5198 | 6.9277 | 7.3125 |
| (0.1, 0, −0.25) | 3.5387 | 3.6115 | 4.1542 | 6.5421 | 6.9378 | 7.3151 |
| (0, 0.25, 0.25) | 3.5716 | 3.7040 | 4.1111 | 6.5226 | 6.8848 | 7.2622 |
| (0.05, 0.188, 0.375) | 3.5608 | 3.6558 | 4.1002 | 6.5240 | 6.9120 | 7.2949 |
| (0.05, 0.188, 0.125) | 3.5762 | 3.6158 | 4.1457 | 6.5251 | 6.8756 | 7.2758 |
| (0.05, 0.188, 0.25) | 3.5536 | 3.6331 | 4.1235 | 6.5261 | 6.8911 | 7.2779 |
| (0, 0.25, 0.125) | 3.5956 | 3.6959 | 4.1297 | 6.5267 | 6.8767 | 7.2672 |
| (0, 0.25, 0) | 3.6057 | 3.6917 | 4.1368 | 6.5287 | 6.8722 | 7.2769 |
| (0.05, 0.25, −0.375) | 3.5659 | 3.7136 | 4.0887 | 6.5303 | 6.8905 | 7.2839 |
| (0.05, 0.25, −0.25) | 3.5706 | 3.7074 | 4.1096 | 6.5315 | 6.8903 | 7.2634 |
| (0.05, 0.25, 0.5) | 3.5873 | 3.7152 | 4.0776 | 6.5337 | 6.8827 | 7.3037 |
| (0.1, 0.125, −0.25) | 3.5346 | 3.6270 | 4.1394 | 6.5468 | 6.9297 | 7.2935 |
| (0.05, 0.25, −0.125) | 3.5919 | 3.6990 | 4.1271 | 6.5376 | 6.8801 | 7.2670 |
| (0.1, 0, 0.25) | 3.5019 | 3.6098 | 4.1368 | 6.5553 | 6.8769 | 7.2831 |
| (0.05, 0.25, 0.375) | 3.5702 | 3.7117 | 4.0853 | 6.5396 | 6.8742 | 7.2891 |
| (0, 0.312, 0.5) | 3.5679 | 3.7992 | 4.0656 | 6.5400 | 6.8369 | 7.2130 |
| (0.05, 0.25, 0) | 3.6007 | 3.6936 | 4.1328 | 6.5448 | 6.8685 | 7.2889 |
| (0.2, 0, 0) | 3.5128 | 3.5391 | 4.1316 | 6.7278 | 6.8591 | 7.2618 |
| (0, 0.312, 0.375) | 3.5760 | 3.7971 | 4.0731 | 6.5429 | 6.8403 | 7.2150 |
| (0.05, 0.25, 0.25) | 3.5676 | 3.7045 | 4.1054 | 6.5454 | 6.8676 | 7.2817 |
| (0.05, 0.25, 0.125) | 3.5900 | 3.6966 | 4.1245 | 6.5478 | 6.8644 | 7.2915 |
| (0.2, 0, −0.25) | 3.5096 | 3.6073 | 4.1249 | 6.7126 | 6.9555 | 7.3450 |
| (0.1, 0.125, 0.25) | 3.5298 | 3.6081 | 4.1241 | 6.5653 | 6.8791 | 7.2911 |
| (0, 0.312, 0.25) | 3.5885 | 3.7920 | 4.0896 | 6.5505 | 6.8470 | 7.2214 |
| (0.1, 0, 0.5) | 3.4429 | 3.6927 | 4.1079 | 6.5513 | 6.9734 | 7.3767 |
| (0.05, 0.312, −0.375) | 3.5871 | 3.7960 | 4.0710 | 6.5530 | 6.8409 | 7.2267 |
| (0.1, 0.25, 0) | 3.5875 | 3.6982 | 4.1214 | 6.5916 | 6.8607 | 7.3196 |
| (0.05, 0.312, 0.5) | 3.5850 | 3.7994 | 4.0632 | 6.5546 | 6.8288 | 7.2161 |
| (0.2, 0.125, 0) | 3.5272 | 3.5807 | 4.1182 | 6.7314 | 6.8742 | 7.2853 |
| (0.1, 0.125, 0.5) | 3.4887 | 3.6795 | 4.0965 | 6.5564 | 6.9462 | 7.3481 |
| (0.05, 0.312, −0.25) | 3.5905 | 3.7909 | 4.0872 | 6.5585 | 6.8520 | 7.2388 |
| (0, 0.312, 0.125) | 3.6006 | 3.7871 | 4.1044 | 6.5593 | 6.8508 | 7.2303 |
| (0.05, 0.312, 0.375) | 3.5729 | 3.7986 | 4.0698 | 6.5621 | 6.8250 | 7.2150 |
| (0, 0.312, 0) | 3.6055 | 3.7850 | 4.1101 | 6.5633 | 6.8513 | 7.2348 |
| (0.2, 0.125, −0.25) | 3.5091 | 3.6341 | 4.1103 | 6.7123 | 6.9405 | 7.3217 |
| (0.05, 0.312, 0) | 3.6006 | 3.7855 | 4.1067 | 6.5778 | 6.8465 | 7.2405 |
| (0.05, 0.312, −0.125) | 3.5981 | 3.7866 | 4.1015 | 6.5690 | 6.8534 | 7.2404 |
| (0, 0.375, 0.5) | 3.5804 | 3.8809 | 4.0495 | 6.5703 | 6.7768 | 7.1401 |
| (0.1, 0.25, −0.25) | 3.5614 | 3.7140 | 4.1017 | 6.5712 | 6.8847 | 7.2826 |
| (0.05, 0.312, 0.25) | 3.5805 | 3.7940 | 4.0858 | 6.5718 | 6.8294 | 7.2217 |
| (0.05, 0.312, 0.125) | 3.5938 | 3.7886 | 4.1006 | 6.5787 | 6.8376 | 7.2328 |
| (0.2, 0, 0.25) | 3.4364 | 3.6053 | 4.0965 | 6.7288 | 6.8413 | 7.1759 |
| (0.1, 0.25, 0.5) | 3.5855 | 3.7209 | 4.0705 | 6.5783 | 6.8659 | 7.3220 |
| (0.1, 0.25, 0.25) | 3.5627 | 3.7083 | 4.0940 | 6.5976 | 6.8484 | 7.3102 |
| (0.3, 0, −0.25) | 3.4555 | 3.5928 | 4.0887 | 6.9519 | 6.9871 | 7.1711 |
| (0.2, 0, 0.5) | 3.4158 | 3.6643 | 4.0879 | 6.7136 | 6.9385 | 7.2032 |
| (0, 0.375, 0.25) | 3.5856 | 3.8762 | 4.0661 | 6.5878 | 6.7978 | 7.1563 |
| (0.2, 0.125, 0.25) | 3.4902 | 3.6180 | 4.0863 | 6.7396 | 6.8525 | 7.2135 |
| (0.2, 0.25, 0) | 3.5473 | 3.7084 | 4.0858 | 6.7458 | 6.8771 | 7.3361 |
| (0.3, 0, 0) | 3.4401 | 3.5561 | 4.0822 | 6.9045 | 6.9644 | 7.2013 |
| (0, 0.375, 0) | 3.5868 | 3.8721 | 4.0808 | 6.6079 | 6.8155 | 7.1775 |
| (0.3, 0.125, −0.25) | 3.4650 | 3.6228 | 4.0766 | 6.8970 | 7.0270 | 7.1909 |
| (0.2, 0.125, 0.5) | 3.4329 | 3.6722 | 4.0762 | 6.7188 | 6.9185 | 7.2349 |
| (0.2, 0.25, −0.25) | 3.5262 | 3.7248 | 4.0746 | 6.7180 | 6.8936 | 7.2966 |
| (0.3, 0.125, 0) | 3.4653 | 3.5944 | 4.0728 | 6.8741 | 7.0138 | 7.2299 |
| (0.1, 0.375, 0) | 3.5703 | 3.8706 | 4.0698 | 6.6534 | 6.8022 | 7.2091 |
| (0.3, 0, 0.5) | 3.3757 | 3.6259 | 4.0687 | 6.9144 | 6.9300 | 7.0161 |
| (0, 0.438, 0.5) | 3.5754 | 3.9471 | 4.0279 | 6.6100 | 6.7159 | 7.0984 |
| (0.2, 0.25, 0.25) | 3.5434 | 3.7187 | 4.0639 | 6.7583 | 6.8536 | 7.2985 |
| (0.3, 0, 0.25) | 3.3509 | 3.5986 | 4.0616 | 6.8517 | 6.9410 | 7.0529 |
| (0.3, 0.125, 0.5) | 3.3825 | 3.6490 | 4.0587 | 6.8807 | 6.9725 | 7.0708 |
| (0, 0.438, 0.375) | 3.5727 | 3.9468 | 4.0309 | 6.6167 | 6.7236 | 7.1040 |
| (0.4, 0, −0.25) | 3.3868 | 3.5696 | 4.0577 | 7.0002 | 7.0043 | 7.1334 |
| (0.1, 0.375, 0.25) | 3.5658 | 3.8787 | 4.0575 | 6.6442 | 6.7689 | 7.1913 |
| (0.1, 0.375, −0.25) | 3.5791 | 3.8704 | 4.0554 | 6.6269 | 6.8002 | 7.1867 |
| (0.05, 0.438, 0.5) | 3.5740 | 3.9461 | 4.0263 | 6.6193 | 6.7150 | 7.1092 |
| (0.1, 0.375, 0.5) | 3.5851 | 3.8785 | 4.0417 | 6.6195 | 6.7641 | 7.1668 |
| (0.3, 0.125, 0.25) | 3.4345 | 3.6210 | 4.0547 | 6.8528 | 6.9716 | 7.1056 |
| (0.4, 0, 0.5) | 3.3398 | 3.5830 | 4.0542 | 6.8850 | 6.9137 | 7.1099 |
| (0.3, 0.25, 0) | 3.4962 | 3.7118 | 4.0521 | 6.8484 | 7.0627 | 7.2970 |
| (0.2, 0.25, 0.5) | 3.5461 | 3.7346 | 4.0508 | 6.7290 | 6.8684 | 7.2810 |
| (0.4, 0.125, −0.25) | 3.4087 | 3.6021 | 4.0501 | 6.9710 | 7.0517 | 7.1820 |
| (0.05, 0.438, −0.375) | 3.5728 | 3.9443 | 4.0282 | 6.6248 | 6.7278 | 7.1106 |
| (0.3, 0.25, −0.25) | 3.4853 | 3.7197 | 4.0490 | 6.8454 | 7.0473 | 7.2350 |
| (0.05, 0.438, 0.375) | 3.5670 | 3.9473 | 4.0300 | 6.6264 | 6.7169 | 7.1203 |
| (0.5, 0, 0.5) | 3.3255 | 3.5629 | 4.0479 | 6.8380 | 6.9179 | 7.1683 |
| (0.4, 0.125, 0.5) | 3.3646 | 3.6135 | 4.0472 | 6.9227 | 6.9522 | 7.1316 |
| (0, 0.438, 0) | 3.5458 | 3.9455 | 4.0465 | 6.6600 | 6.7686 | 7.1465 |
| (0.2, 0.375, 0) | 3.5334 | 3.8671 | 4.0458 | 6.7640 | 6.8358 | 7.2724 |
| (0.4, 0, 0) | 3.3852 | 3.5598 | 4.0455 | 6.9793 | 7.0932 | 7.1006 |
| (0.05, 0.438, 0) | 3.5426 | 3.9444 | 4.0442 | 6.6670 | 6.7660 | 7.1577 |
| (0, 0.438, 0.125) | 3.5514 | 3.9457 | 4.0440 | 6.6518 | 6.7610 | 7.1377 |
| (0.05, 0.438, 0.125) | 3.5475 | 3.9462 | 4.0428 | 6.6598 | 6.7524 | 7.1564 |
| (0.5, 0.125, 0.5) | 3.3609 | 3.5949 | 4.0425 | 6.9091 | 6.9459 | 7.1724 |
| (0.4, 0, 0.25) | 3.3312 | 3.5790 | 4.0419 | 6.9041 | 6.9557 | 7.0753 |
| (0.3, 0.25, 0.25) | 3.4994 | 3.7212 | 4.0409 | 6.8467 | 7.0388 | 7.2370 |
| (0.05, 0.438, −0.125) | 3.5486 | 3.9431 | 4.0409 | 6.6589 | 6.7649 | 7.1427 |
| (0, 0.438, 0.25) | 3.5633 | 3.9462 | 4.0377 | 6.6336 | 6.7424 | 7.1192 |
| (0.4, 0.125, 0) | 3.4166 | 3.5963 | 4.0407 | 6.9610 | 7.1337 | 7.1408 |
| (0.5, 0, 0.25) | 3.3211 | 3.5631 | 4.0403 | 6.9301 | 6.9660 | 7.1246 |
| (0.2, 0.375, 0.25) | 3.5340 | 3.8767 | 4.0385 | 6.7543 | 6.8195 | 7.2715 |
| (0.1, 0.438, 0) | 3.5340 | 3.9414 | 4.0380 | 6.6892 | 6.7637 | 7.1880 |
| (0.4, 0.125, 0.25) | 3.3905 | 3.6086 | 4.0376 | 6.9171 | 7.0162 | 7.0969 |
| (0.1, 0.438, 0.125) | 3.5381 | 3.9445 | 4.0375 | 6.6831 | 6.7477 | 7.1969 |
| (0.3, 0.25, 0.5) | 3.4755 | 3.7311 | 4.0373 | 6.8443 | 7.0259 | 7.1960 |
| (0.05, 0.438, 0.25) | 3.5576 | 3.9473 | 4.0370 | 6.6427 | 6.7323 | 7.1393 |
| (0.5, 0.125, 0.25) | 3.3756 | 3.5966 | 4.0361 | 6.9849 | 6.9892 | 7.1319 |
| (0.05, 0.438, −0.25) | 3.5619 | 3.9430 | 4.0343 | 6.6409 | 6.7489 | 7.1267 |
| (0.4, 0.25, −0.25) | 3.4417 | 3.7082 | 4.0341 | 6.9493 | 7.1674 | 7.2505 |
| (0.2, 0.375, −0.25) | 3.5348 | 3.8639 | 4.0340 | 6.7364 | 6.8390 | 7.2349 |
| (0.1, 0.438, −0.125) | 3.5388 | 3.9387 | 4.0339 | 6.6815 | 6.7665 | 7.1649 |
| (0.1, 0.438, 0.25) | 3.5465 | 3.9464 | 4.0328 | 6.6684 | 6.7286 | 7.1817 |
| (0.4, 0.25, 0) | 3.4496 | 3.7103 | 4.0323 | 6.9507 | 7.2079 | 7.2374 |
| (0.4, 0.25, 0.5) | 3.4181 | 3.7136 | 4.0322 | 6.9382 | 7.1226 | 7.1979 |
| (0.5, 0, 0) | 3.3916 | 3.5602 | 4.0317 | 7.0223 | 7.0466 | 7.0897 |
| (0.5, 0.25, 0.5) | 3.4016 | 3.7037 | 4.0309 | 7.0003 | 7.0911 | 7.1964 |
| (0.4, 0.25, 0.25) | 3.4451 | 3.7143 | 4.0303 | 6.9398 | 7.1692 | 7.1706 |
| (0.15, 0.438, 0.125) | 3.5249 | 3.9415 | 4.0297 | 6.7222 | 6.7588 | 7.2482 |

BoltzTraP2 returned 4.1946 eV for the valence band's top and 6.4798 eV for the conduction band's bottom. Their difference is a gap of 2.285 eV, against 1.466 eV in the run that relaxed the cell, which had rVV10 and other settings, and no Hubbard term. The gap is left as it is, with no hybrid's correction.

A series can swing between its points, so 28 further k-points beside the edges were calculated and kept out of the fit:

| k | V1 calculated | V1 fitted | C1 calculated | C1 fitted |
| --- | --- | --- | --- | --- |
| (−0.007, −0.005, 0.007) | 4.1945 | 4.1945 | 6.4802 | 6.4801 |
| (−0.005, 0.014, −0.039) | 4.1934 | 4.1933 | 6.4804 | 6.4804 |
| (0.019, −0.035, −0.024) | 4.1925 | 4.1925 | 6.4828 | 6.4829 |
| (0.035, 0.028, −0.102) | 4.1869 | 4.1869 | 6.4882 | 6.4882 |
| (−0.007, −0.005, 0.257) | 4.1593 | 4.1592 | 6.4860 | 6.4860 |
| (−0.005, 0.014, 0.211) | 4.1696 | 4.1696 | 6.4843 | 6.4843 |
| (0.019, −0.035, 0.226) | 4.1626 | 4.1626 | 6.4893 | 6.4895 |
| (0.035, 0.028, 0.148) | 4.1763 | 4.1763 | 6.4928 | 6.4929 |
| (−0.007, −0.005, −0.493) | 4.1174 | 4.1174 | 6.4929 | 6.4929 |
| (−0.005, 0.014, 0.461) | 4.1188 | 4.1190 | 6.4924 | 6.4925 |
| (0.019, −0.035, 0.476) | 4.1163 | 4.1164 | 6.4951 | 6.4951 |
| (0.035, 0.028, 0.398) | 4.1226 | 4.1226 | 6.5006 | 6.5006 |
| (−0.007, 0.12, 0.007) | 4.1800 | 4.1800 | 6.4891 | 6.4891 |
| (−0.005, 0.139, −0.039) | 4.1741 | 4.1741 | 6.4927 | 6.4927 |
| (0.019, 0.09, −0.024) | 4.1856 | 4.1856 | 6.4869 | 6.4869 |
| (0.035, 0.153, −0.102) | 4.1645 | 4.1644 | 6.5015 | 6.5016 |
| (−0.007, 0.12, 0.257) | 4.1465 | 4.1465 | 6.4919 | 6.4918 |
| (−0.005, 0.139, 0.211) | 4.1519 | 4.1520 | 6.4936 | 6.4935 |
| (0.019, 0.09, 0.226) | 4.1564 | 4.1564 | 6.4925 | 6.4927 |
| (0.035, 0.153, 0.148) | 4.1551 | 4.1550 | 6.5073 | 6.5074 |
| (0.093, −0.005, 0.007) | 4.1782 | 4.1782 | 6.5371 | 6.5371 |
| (0.095, 0.014, −0.039) | 4.1786 | 4.1788 | 6.5379 | 6.5375 |
| (0.119, −0.035, −0.024) | 4.1688 | 4.1690 | 6.5721 | 6.5725 |
| (0.135, 0.028, −0.102) | 4.1623 | 4.1631 | 6.5941 | 6.5932 |
| (0.093, 0.12, 0.007) | 4.1642 | 4.1641 | 6.5465 | 6.5464 |
| (0.095, 0.139, −0.039) | 4.1599 | 4.1600 | 6.5495 | 6.5493 |
| (0.119, 0.09, −0.024) | 4.1621 | 4.1622 | 6.5762 | 6.5768 |
| (0.135, 0.153, −0.102) | 4.1405 | 4.1418 | 6.6046 | 6.6057 |

Over all the bands, weighted by how near each level is to its edge, the root mean square miss is 0.3 meV. The series doesn't overshoot the calculated edges.

### Valleys and band edges

A valley is a minimum of a band's distance from the gap. Minima with a barrier of under 15 meV between them count as one valley, which is placed at a point of symmetry if it holds one, and its depth is that of its lowest point. These lie within 0.3 eV of their edge. Copies are those that symmetry makes, less any that are joined in that way, and more copies or bands hold more carriers at the same energy. Each band here holds one electron to a cell, since the two spins are counted apart.

| Carriers | k | Depth (eV) | Copies | Bands |
| --- | --- | --- | --- | --- |
| holes | (0, 0, 0) | 0.000 | 1 | 1 |
| electrons | (0, 0, 0) | 0.000 | 1 | 1 |

The highest valence band is 0.23 eV wide among the calculated points, and the lowest conduction band 0.66 eV.

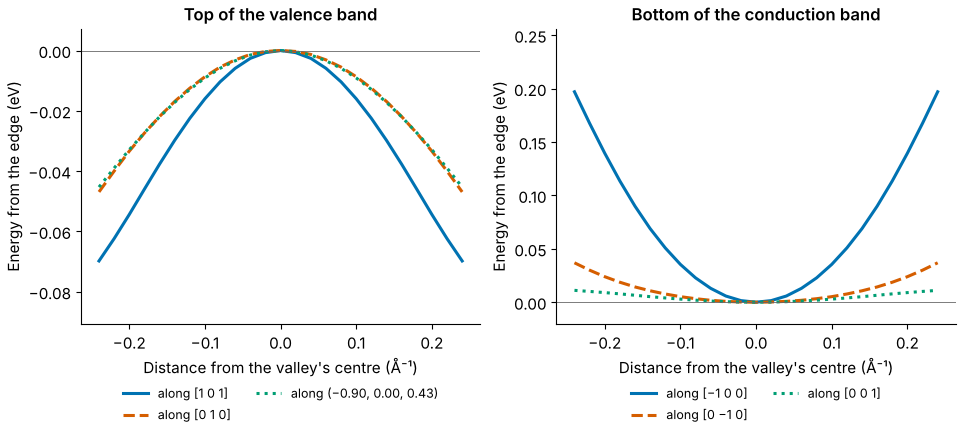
The interpolated bands of Cr2Se2O7 (S5) near each edge, in r²SCAN+U, along the three principal axes of that side's conductivity. Thick lines are the band at the edge, and thin ones any of the next three that come into view. The two panels have their own scales.

The band at the holes' edge, in eV from that edge, through k = (0, 0, 0):

| Distance (Å⁻¹) | Along [1 0 1] | Along [0 1 0] | Along (−0.90, 0.00, 0.43) |
| --- | --- | --- | --- |
| −0.24 | −0.0698 | −0.0469 | −0.0453 |
| −0.22 | −0.0624 | −0.0400 | −0.0390 |
| −0.20 | −0.0544 | −0.0334 | −0.0329 |
| −0.18 | −0.0460 | −0.0274 | −0.0273 |
| −0.16 | −0.0377 | −0.0219 | −0.0220 |
| −0.14 | −0.0298 | −0.0169 | −0.0172 |
| −0.12 | −0.0225 | −0.0125 | −0.0129 |
| −0.10 | −0.0160 | −0.0087 | −0.0091 |
| −0.08 | −0.0104 | −0.0055 | −0.0059 |
| −0.06 | −0.0059 | −0.0031 | −0.0034 |
| −0.04 | −0.0026 | −0.0013 | −0.0015 |
| −0.02 | −0.0007 | −0.0003 | −0.0004 |
| 0.00 | 0.0000 | 0.0000 | 0.0000 |
| 0.02 | −0.0007 | −0.0003 | −0.0004 |
| 0.04 | −0.0026 | −0.0013 | −0.0015 |
| 0.06 | −0.0059 | −0.0031 | −0.0034 |
| 0.08 | −0.0104 | −0.0055 | −0.0059 |
| 0.10 | −0.0160 | −0.0087 | −0.0091 |
| 0.12 | −0.0225 | −0.0125 | −0.0129 |
| 0.14 | −0.0298 | −0.0169 | −0.0172 |
| 0.16 | −0.0377 | −0.0219 | −0.0220 |
| 0.18 | −0.0460 | −0.0274 | −0.0273 |
| 0.20 | −0.0544 | −0.0334 | −0.0329 |
| 0.22 | −0.0624 | −0.0400 | −0.0390 |
| 0.24 | −0.0698 | −0.0469 | −0.0453 |

Its rise is its mean move away from the gap at ±0.04 Å⁻¹, and a parabola has m/mₑ = 3.81 eV Å² × k² over that rise. These masses are the fitted series' at this one point, and the next section's average over all the warm carriers.

| Along | Rise (meV) | Mass (mₑ) |
| --- | --- | --- |
| [1 0 1] | 2.60 | 2.3 |
| [0 1 0] | 1.30 | 4.7 |
| (−0.90, 0.00, 0.43) | 1.50 | 4.1 |

The band at the electrons' edge, in eV from that edge, through k = (0, 0, 0):

| Distance (Å⁻¹) | Along [−1 0 0] | Along [0 −1 0] | Along [0 0 1] |
| --- | --- | --- | --- |
| −0.24 | 0.1970 | 0.0369 | 0.0111 |
| −0.22 | 0.1675 | 0.0300 | 0.0101 |
| −0.20 | 0.1395 | 0.0239 | 0.0090 |
| −0.18 | 0.1135 | 0.0187 | 0.0078 |
| −0.16 | 0.0899 | 0.0143 | 0.0065 |
| −0.14 | 0.0689 | 0.0107 | 0.0052 |
| −0.12 | 0.0508 | 0.0077 | 0.0040 |
| −0.10 | 0.0354 | 0.0052 | 0.0029 |
| −0.08 | 0.0228 | 0.0033 | 0.0019 |
| −0.06 | 0.0130 | 0.0018 | 0.0011 |
| −0.04 | 0.0058 | 0.0008 | 0.0005 |
| −0.02 | 0.0015 | 0.0002 | 0.0001 |
| 0.00 | 0.0000 | 0.0000 | 0.0000 |
| 0.02 | 0.0015 | 0.0002 | 0.0001 |
| 0.04 | 0.0058 | 0.0008 | 0.0005 |
| 0.06 | 0.0130 | 0.0018 | 0.0011 |
| 0.08 | 0.0228 | 0.0033 | 0.0019 |
| 0.10 | 0.0354 | 0.0052 | 0.0029 |
| 0.12 | 0.0508 | 0.0077 | 0.0040 |
| 0.14 | 0.0689 | 0.0107 | 0.0052 |
| 0.16 | 0.0899 | 0.0143 | 0.0065 |
| 0.18 | 0.1135 | 0.0187 | 0.0078 |
| 0.20 | 0.1395 | 0.0239 | 0.0090 |
| 0.22 | 0.1675 | 0.0300 | 0.0101 |
| 0.24 | 0.1970 | 0.0369 | 0.0111 |

Its rises and masses are found in the same way.

| Along | Rise (meV) | Mass (mₑ) |
| --- | --- | --- |
| [−1 0 0] | 5.80 | 1.1 |
| [0 −1 0] | 0.80 | 7.6 |
| [0 0 1] | 0.50 | 12 |

### Effective masses

The mass that counts for conduction averages over every valley and band that the carriers occupy. With one time τ between collisions, σ = ne²τ/m, so the calculated σ/τ and n give the tensor 1/m without any knowledge of τ.

For holes at 300 K, BoltzTraP2 returned these densities and conductivities, with σ/τ in 10¹⁶ S/(m s):

| Fermi level into the band (eV) | Holes per cm³ | xx | xy | xz | yy | yz | zz |
| --- | --- | --- | --- | --- | --- | --- | --- |
| −0.240 | 1.01×10¹⁶ | 0.0046 | 0.0000 | 0.0009 | 0.0050 | 0.0000 | 0.0061 |
| −0.220 | 2.20×10¹⁶ | 0.0101 | 0.0000 | 0.0020 | 0.0108 | 0.0000 | 0.0132 |
| −0.200 | 4.76×10¹⁶ | 0.0218 | 0.0000 | 0.0042 | 0.0234 | 0.0000 | 0.0287 |
| −0.180 | 1.03×10¹⁷ | 0.0473 | 0.0000 | 0.0092 | 0.0506 | 0.0000 | 0.0622 |
| −0.160 | 2.24×10¹⁷ | 0.1024 | 0.0000 | 0.0199 | 0.1097 | 0.0000 | 0.1347 |
| −0.140 | 4.84×10¹⁷ | 0.2219 | 0.0000 | 0.0432 | 0.2375 | 0.0000 | 0.2918 |
| −0.120 | 1.05×10¹⁸ | 0.4799 | 0.0000 | 0.0934 | 0.5139 | 0.0000 | 0.6309 |
| −0.100 | 2.27×10¹⁸ | 1.0357 | 0.0000 | 0.2014 | 1.1096 | 0.0000 | 1.3607 |
| −0.080 | 4.88×10¹⁸ | 2.2240 | 0.0000 | 0.4317 | 2.3856 | 0.0000 | 2.9175 |
| −0.060 | 1.04×10¹⁹ | 4.7258 | 0.0000 | 0.9140 | 5.0821 | 0.0000 | 6.1796 |
| −0.040 | 2.19×10¹⁹ | 9.8337 | 0.0000 | 1.8873 | 10.6313 | 0.0000 | 12.7730 |
| −0.020 | 4.48×10¹⁹ | 19.6832 | 0.0000 | 3.7191 | 21.5059 | 0.0000 | 25.2217 |
| 0.000 | 8.76×10¹⁹ | 36.9752 | 0.0000 | 6.7808 | 41.2119 | 0.0000 | 46.1591 |

Between those rows, the 1.0×10¹⁷ holes per cm³ of a net doping of 10¹⁷ have this σ/τ, in the same unit:

```
    0.045822     0.000000     0.008923
    0.000000     0.049044     0.000000
    0.008923     0.000000     0.060275
```

Dividing by ne²/mₑ = 0.2818, also in that unit, gives 1/m in 1/mₑ:

```
    0.16261     0.00000     0.03167
    0.00000     0.17404     0.00000
    0.03167     0.00000     0.21390
```

Its principal masses are 4.4 along [1 0 1], 5.7 along [0 1 0] and 6.8 along (0.90, 0.00, −0.43). The conductivity mass of grains side by side is their harmonic mean, 5.45 mₑ. The Fermi level lies 0.181 eV from the edge, inside the gap, where one parabolic band of free electrons would hold 2.30×10¹⁶ per cm³. The density-of-states mass is therefore (1.00×10¹⁷/2.30×10¹⁶)^(2/3) = 2.66 mₑ.

With four different tenths of the k-points left out of the fit, though never the two at the edges, the conductivity mass is 5.447, 5.448, 5.446 and 5.435. Its largest change, 0.014 mₑ, is taken as the error from the sampling.

For electrons at 300 K, BoltzTraP2 returned these densities and conductivities, with σ/τ in 10¹⁶ S/(m s):

| Fermi level into the band (eV) | Electrons per cm³ | xx | xy | xz | yy | yz | zz |
| --- | --- | --- | --- | --- | --- | --- | --- |
| −0.235 | 1.43×10¹⁶ | 0.0353 | 0.0000 | 0.0001 | 0.0062 | 0.0000 | 0.0005 |
| −0.215 | 3.09×10¹⁶ | 0.0764 | 0.0000 | 0.0003 | 0.0134 | 0.0000 | 0.0010 |
| −0.195 | 6.70×10¹⁶ | 0.1657 | 0.0000 | 0.0006 | 0.0290 | 0.0000 | 0.0022 |
| −0.175 | 1.45×10¹⁷ | 0.3590 | 0.0000 | 0.0014 | 0.0628 | 0.0000 | 0.0049 |
| −0.155 | 3.15×10¹⁷ | 0.7778 | 0.0000 | 0.0030 | 0.1361 | 0.0000 | 0.0105 |
| −0.135 | 6.81×10¹⁷ | 1.6839 | 0.0000 | 0.0065 | 0.2946 | 0.0000 | 0.0228 |
| −0.115 | 1.47×10¹⁸ | 3.6402 | 0.0000 | 0.0141 | 0.6370 | 0.0000 | 0.0493 |
| −0.095 | 3.17×10¹⁸ | 7.8448 | 0.0000 | 0.0299 | 1.3738 | 0.0000 | 0.1060 |
| −0.075 | 6.79×10¹⁸ | 16.7945 | 0.0000 | 0.0619 | 2.9453 | 0.0000 | 0.2260 |
| −0.055 | 1.44×10¹⁹ | 35.4658 | 0.0000 | 0.1221 | 6.2384 | 0.0000 | 0.4738 |
| −0.035 | 2.95×10¹⁹ | 72.9010 | 0.0000 | 0.2167 | 12.9003 | 0.0000 | 0.9616 |
| −0.015 | 5.80×10¹⁹ | 142.7300 | 0.0000 | 0.3096 | 25.5410 | 0.0000 | 1.8494 |

Between those rows, the 1.0×10¹⁷ electrons per cm³ of a net doping of 10¹⁷ have this σ/τ, in the same unit:

```
    0.2473     0.0000     0.0010
    0.0000     0.0433     0.0000
    0.0010     0.0000     0.0034
```

Dividing by ne²/mₑ = 0.2818, also in that unit, gives 1/m in 1/mₑ:

```
    0.878     0.000     0.003
    0.000     0.154     0.000
    0.003     0.000     0.012
```

Its principal masses are 1.1 along [1 0 0], 6.5 along [0 1 0] and over 30 along [0 0 1]. The conductivity mass of grains side by side is their harmonic mean, 2.88 mₑ. The Fermi level lies 0.185 eV from the edge, inside the gap, where one parabolic band of free electrons would hold 1.97×10¹⁶ per cm³. The density-of-states mass is therefore (1.00×10¹⁷/1.97×10¹⁶)^(2/3) = 2.95 mₑ.

With four different tenths of the k-points left out of the fit, though never the two at the edges, the conductivity mass is 2.867, 2.877, 2.870 and 2.873. Its largest change, 0.0095 mₑ, is taken as the error from the sampling. BoltzTraP2's four fits and sums, for both carriers, took 19 s on 4 CPUs (AMD EPYC).

Hotter carriers reach further from the edge, where a band is no longer a parabola and other valleys begin:

| Carriers | T (K) | Lightest | Middle | Heaviest | Conductivity mass | Density-of-states mass |
| --- | --- | --- | --- | --- | --- | --- |
| holes | 300 | 4.37 | 5.75 | 6.78 | 5.45 | 2.66 |
| holes | 600 | 6.58 | 10.5 | 14.2 | 9.46 | 3.21 |
| holes | 900 | 6.43 | 18.8 | 25.0 | 12.1 | 3.34 |
| electrons | 300 | 1.14 | 6.51 | over 30 | 2.88 | 2.95 |
| electrons | 600 | 1.23 | 6.09 | over 30 | 3.03 | 2.48 |
| electrons | 900 | 1.40 | 6.30 | over 30 | 3.37 | 2.27 |

### The undoped crystal

A band holds carriers as N = 2(m kT/2πħ²)^(3/2) levels at its edge would, with m the density-of-states mass above. Heat then excites nᵢ = √(N_c N_v) exp(−E_g/2kT) of each kind. The gap is 2.285 eV, as these bands have it, and is kept at its value for atoms at rest.

| T (K) | N_c (per cm³) | N_v (per cm³) | E_g/2kT | nᵢ (per cm³) | Fermi level above the valence top (eV) |
| --- | --- | --- | --- | --- | --- |
| 300 | 1.27×10²⁰ | 1.09×10²⁰ | 44.20 | 7.53 | 1.141 |
| 600 | 2.77×10²⁰ | 4.08×10²⁰ | 22.10 | 8.50×10¹⁰ | 1.153 |
| 900 | 4.46×10²⁰ | 7.95×10²⁰ | 14.73 | 2.38×10¹⁴ | 1.165 |

### Limits

A mass's error bar is its largest change when a tenth of the k-points is left out of the fit. That covers the sampling alone, and not the functional or the model. Along [0 1 0] and [0 0 1] the electrons' mass is over 3, so their motion that way would be by hopping, and band transport's values along it aren't to be believed. Spin–orbit coupling is left out of S5, though heavy elements make up much of a band edge in the run that relaxed the cell, so that side's mass is uncertain. Any open shell's filling is the one in which the run settled, and wasn't compared with others. No Boltzmann mobility is given. Moments that heat has disordered would scatter the carriers and change their bands, which this calculation leaves out. Whether the crystal can be doped is a question for its defects.

## Thermoelectric transport in Cr2Se2O7 (S5)

The bands are VASP's, in r²SCAN, with a Hubbard U where the polymorph has one.

The values are those of state S5, which stands for the polymorph. The bands, and any rates of scattering, are those of the calculation of the carriers.

### From the bands alone

The Seebeck coefficient S is the mean entropy that a carrier takes with it, over its charge. It depends on how the time between collisions changes with energy, and not on its size, so with few carriers, all of one kind, the bands nearly settle it. Rigid bands are filled to each doping. Two simple models show how much it hangs on the scattering: one time for all carriers, and a rate in proportion to the density of states, as sound waves give. σ/τ is the conductivity for each second of that one time. A mean S is tr(σS)/tr σ, in which each direction counts by its conductivity, so off-diagonal terms can put it outside the three entries shown. The second model's rate can turn the sign of S, which is that model's doing and no prediction. Where heat excites about as many carriers as the doping gives, electrons and holes cancel in S, which then hangs on the gap and on the ratio of their times.

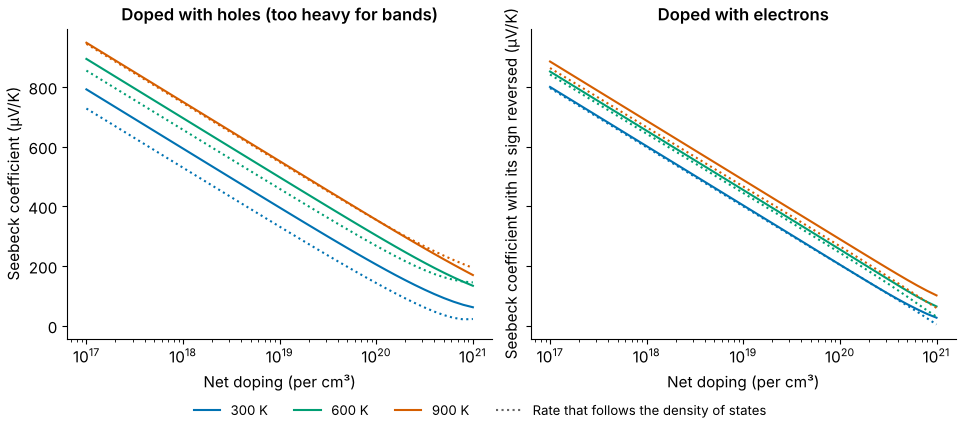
The Seebeck coefficient of Cr2Se2O7 (S5) from its bands alone, for grains side by side. Solid lines give every carrier the same time between collisions, and dotted ones a rate of scattering in proportion to the density of states. Where the carriers are too heavy for bands, the values are only formal.

With holes, which are too heavy for band transport, so that these are formal values, BoltzTraP2's sums give the following, with S in μV/K:

| T (K) | Net doping per cm³ | Fermi level into the band (eV) | S xx | S yy | S zz | Mean S | Mean S in the second model | σ/τ (S/(m s)) |
| --- | --- | --- | --- | --- | --- | --- | --- | --- |
| 300 | 10¹⁷ | −0.181 | +792 | +826 | +764 | +792 | +728 | 5.17×10¹⁴ |
| 300 | 3×10¹⁷ | −0.152 | +697 | +732 | +670 | +697 | +633 | 1.55×10¹⁵ |
| 300 | 10¹⁸ | −0.121 | +594 | +628 | +566 | +594 | +529 | 5.17×10¹⁵ |
| 300 | 3×10¹⁸ | −0.093 | +499 | +534 | +471 | +499 | +435 | 1.55×10¹⁶ |
| 300 | 10¹⁹ | −0.061 | +396 | +431 | +368 | +396 | +332 | 5.12×10¹⁶ |
| 300 | 3×10¹⁹ | −0.031 | +303 | +339 | +274 | +303 | +240 | 1.50×10¹⁷ |
| 300 | 10²⁰ | +0.004 | +204 | +244 | +171 | +205 | +143 | 4.67×10¹⁷ |
| 300 | 3×10²⁰ | +0.043 | +117 | +171 | +79 | +124 | +64 | 1.16×10¹⁸ |
| 300 | 10²¹ | +0.101 | +18 | +120 | −29 | +62 | +23 | 2.39×10¹⁸ |
| 600 | 10¹⁷ | −0.430 | +852 | +955 | +825 | +894 | +855 | 2.98×10¹⁴ |
| 600 | 3×10¹⁷ | −0.373 | +757 | +861 | +730 | +799 | +760 | 8.94×10¹⁴ |
| 600 | 10¹⁸ | −0.311 | +653 | +757 | +626 | +696 | +656 | 2.98×10¹⁵ |
| 600 | 3×10¹⁸ | −0.254 | +558 | +662 | +532 | +601 | +562 | 8.93×10¹⁵ |
| 600 | 10¹⁹ | −0.191 | +455 | +559 | +428 | +497 | +459 | 2.97×10¹⁶ |
| 600 | 3×10¹⁹ | −0.134 | +360 | +465 | +333 | +404 | +366 | 8.81×10¹⁶ |
| 600 | 10²⁰ | −0.069 | +256 | +364 | +228 | +302 | +268 | 2.84×10¹⁷ |
| 600 | 3×10²⁰ | −0.006 | +160 | +275 | +131 | +215 | +190 | 7.84×10¹⁷ |
| 600 | 10²¹ | +0.077 | +45 | +186 | +15 | +134 | +145 | 2.10×10¹⁸ |
| 900 | 10¹⁷ | −0.697 | +877 | +997 | +859 | +948 | +944 | 2.34×10¹⁴ |
| 900 | 3×10¹⁷ | −0.611 | +782 | +902 | +764 | +854 | +850 | 7.01×10¹⁴ |
| 900 | 10¹⁸ | −0.518 | +679 | +798 | +660 | +750 | +746 | 2.34×10¹⁵ |
| 900 | 3×10¹⁸ | −0.433 | +584 | +703 | +565 | +655 | +652 | 7.00×10¹⁵ |
| 900 | 10¹⁹ | −0.339 | +480 | +600 | +462 | +552 | +548 | 2.33×10¹⁶ |
| 900 | 3×10¹⁹ | −0.253 | +385 | +505 | +367 | +457 | +455 | 6.96×10¹⁶ |
| 900 | 10²⁰ | −0.158 | +280 | +402 | +262 | +355 | +354 | 2.29×10¹⁷ |
| 900 | 3×10²⁰ | −0.067 | +183 | +308 | +165 | +264 | +270 | 6.58×10¹⁷ |
| 900 | 10²¹ | +0.048 | +68 | +205 | +54 | +170 | +194 | 1.97×10¹⁸ |

With four different tenths of the k-points left out of the fit, the mean S at 300 K and 10¹⁹ holes per cm³ is +396.0, +396.0, +395.6 and +395.6.

With electrons, BoltzTraP2's sums give the following, with S in μV/K:

| T (K) | Net doping per cm³ | Fermi level into the band (eV) | S xx | S yy | S zz | Mean S | Mean S in the second model | σ/τ (S/(m s)) |
| --- | --- | --- | --- | --- | --- | --- | --- | --- |
| 300 | 10¹⁷ | −0.185 | −798 | −814 | −797 | −800 | −796 | 9.80×10¹⁴ |
| 300 | 3×10¹⁷ | −0.156 | −703 | −719 | −703 | −705 | −702 | 2.94×10¹⁵ |
| 300 | 10¹⁸ | −0.125 | −599 | −615 | −599 | −602 | −598 | 9.80×10¹⁵ |
| 300 | 3×10¹⁸ | −0.097 | −505 | −521 | −505 | −507 | −503 | 2.94×10¹⁶ |
| 300 | 10¹⁹ | −0.065 | −401 | −417 | −403 | −403 | −400 | 9.79×10¹⁶ |
| 300 | 3×10¹⁹ | −0.035 | −306 | −322 | −312 | −308 | −306 | 2.94×10¹⁷ |
| 300 | 10²⁰ | +0.003 | −202 | −218 | −222 | −205 | −204 | 9.77×10¹⁷ |
| 300 | 3×10²⁰ | +0.053 | −109 | −123 | −149 | −112 | −111 | 2.91×10¹⁸ |
| 300 | 10²¹ | +0.177 | −24 | −36 | −53 | −27 | −4 | 8.34×10¹⁸ |
| 600 | 10¹⁷ | −0.410 | −848 | −867 | −901 | −852 | −842 | 9.30×10¹⁴ |
| 600 | 3×10¹⁷ | −0.353 | −753 | −773 | −806 | −757 | −747 | 2.79×10¹⁵ |
| 600 | 10¹⁸ | −0.291 | −649 | −669 | −703 | −653 | −643 | 9.30×10¹⁵ |
| 600 | 3×10¹⁸ | −0.234 | −555 | −574 | −608 | −559 | −549 | 2.79×10¹⁶ |
| 600 | 10¹⁹ | −0.171 | −451 | −470 | −505 | −455 | −445 | 9.29×10¹⁶ |
| 600 | 3×10¹⁹ | −0.112 | −356 | −375 | −411 | −360 | −350 | 2.78×10¹⁷ |
| 600 | 10²⁰ | −0.044 | −252 | −271 | −309 | −256 | −244 | 9.21×10¹⁷ |
| 600 | 3×10²⁰ | +0.032 | −156 | −175 | −219 | −160 | −145 | 2.69×10¹⁸ |
| 600 | 10²¹ | +0.165 | −60 | −76 | −140 | −65 | −30 | 7.50×10¹⁸ |
| 900 | 10¹⁷ | −0.652 | −879 | −901 | −976 | −885 | −863 | 8.36×10¹⁴ |
| 900 | 3×10¹⁷ | −0.567 | −785 | −806 | −882 | −791 | −769 | 2.51×10¹⁵ |
| 900 | 10¹⁸ | −0.473 | −681 | −703 | −778 | −687 | −665 | 8.36×10¹⁵ |
| 900 | 3×10¹⁸ | −0.388 | −586 | −608 | −683 | −592 | −570 | 2.51×10¹⁶ |
| 900 | 10¹⁹ | −0.294 | −483 | −504 | −580 | −488 | −466 | 8.35×10¹⁶ |
| 900 | 3×10¹⁹ | −0.207 | −388 | −410 | −486 | −394 | −371 | 2.50×10¹⁷ |
| 900 | 10²⁰ | −0.108 | −284 | −306 | −384 | −290 | −266 | 8.22×10¹⁷ |
| 900 | 3×10²⁰ | −0.007 | −189 | −211 | −294 | −196 | −169 | 2.38×10¹⁸ |
| 900 | 10²¹ | +0.142 | −93 | −115 | −210 | −102 | −60 | 6.71×10¹⁸ |

With four different tenths of the k-points left out of the fit, the mean S at 300 K and 10¹⁹ electrons per cm³ is −403.0, −403.4, −403.1 and −403.0.

### Limits

The error bar on a Seebeck coefficient from the bands alone is its largest change when a tenth of the k-points is left out of the fit. That covers the sampling alone, and not the functional or the model. Along [0 1 0] and [0 0 1] the electrons' mass is over 3, so their motion that way would be by hopping, and band transport's values along it aren't to be believed. Spin–orbit coupling is left out of S5, though heavy elements make up much of a band edge in the run that relaxed the cell, so that side's mass is uncertain. U − J is 2.2 eV on Cr d, as fixed by matching HSE06's moment in this compound. The moments were started parallel, as in the lowest of the calculated orders, and the cell ended with 12.0 μB. That state is kept at every temperature. That parts the two spins' edges by 867 meV for holes and 358 meV for electrons. Once heat disorders the moments both spins would count alike, which can double a band's effective density of states and add up to (k/e) ln 2 to the size of its Seebeck coefficient. Any open shell's filling is the one in which the run settled, and wasn't compared with others. No power factor is given. Moments that heat has disordered would scatter the carriers and change their bands, which this calculation leaves out. The holes are so heavy that they may hop, and the Seebeck coefficient of a band then doesn't apply. The bands are taken as rigid, and as they are at 0 K. Whether the crystal can be doped so far, or survives these temperatures, isn't decided here.
